# Simulated properties of MnAg2B12O21, polymorph S2

The nominal charges in MnAg2B12O21 are Mn +2, Ag +2, B +3 and O -2. A structure search gave the polymorphs and their orderings their names. “The learned potential” is the interatomic potential of that search. Our DFT code, like VASP, is a plane-wave DFT code. These logs supplement a report on the compound, whose other calculations supply the inputs that aren't derived here.

S2, an ordered state, as relaxed in r²SCAN+rVV10 with no U, in fractional coordinates:
P1; a 4.667, b 9.271, c 9.416, α 60.6, β 89.9, γ 89.2
Mn 0.022 0.007 0.993
Ag 0.626 0.658 0.661
Ag 0.387 0.338 0.326
B 0.992 0.682 0.131
B 0.113 0.304 0.872
B 0.952 0.184 0.687
B 0.860 0.113 0.228
B 0.016 0.860 0.818
B 0.039 0.820 0.313
B 0.738 0.395 0.008
B 0.661 0.019 0.604
B 0.253 0.989 0.418
B 0.329 0.617 0.968
B 0.708 0.593 0.380
B 0.308 0.404 0.597
O 0.192 0.573 0.111
O 0.859 0.691 0.425
O 0.118 0.313 0.564
O 0.970 0.415 0.915
O 0.825 0.880 0.689
O 0.039 0.110 0.344
O 0.248 0.753 0.828
O 0.776 0.586 0.244
O 0.309 0.402 0.741
O 0.683 0.248 0.148
O 0.703 0.157 0.616
O 0.256 0.854 0.400
O 0.865 0.812 0.974
O 0.848 0.978 0.203
O 0.877 0.216 0.824
O 0.155 0.793 0.181
O 0.133 0.025 0.787
O 0.246 0.154 0.004
O 0.558 0.528 0.958
O 0.486 0.503 0.473
O 0.459 0.027 0.494
Mn has 6 O at 1.78–2.04 Å; Ag has 7 O at 2.30–2.82 Å (uncounted ones from 2.81); B has 3 or 4 O at 1.34–1.58 Å.
By those neighbours, no two Mn share an anion; no two Ag share an anion; the B polyhedra share corners with one another and form a three-dimensional network. All the bonds between cations and anions together form a three-dimensional network.

A calculation below may use another cell or other axes, or relax the structure again.

## Magnetism of MnAg2B12O21, polymorph S2

These runs look for the magnetic ground state. They fix a Hubbard U, try several fillings of the open shells, and go on to compare spin orders where there are any to compare.

Starting structure, polymorph S2, as r²SCAN+rVV10 relaxed it
atoms  volume (Å³ an atom)
36     9.852

Our DFT code, linear response in r²SCAN+U, polymorph S2, in a first state, with U in = Ag 4.0 eV, Mn 4.0 eV, cell repeated 2×1×1
Crystal: 72 atoms, lattice volume = 709.366 Å³
Mn (atom 33 and its equivalents): n₀ = 4.9510, χ₀ = -0.2951 eV⁻¹, χ = -0.1042 eV⁻¹, U = 6.204 eV
Ag (atom 34 and its equivalents): n₀ = 9.9744, χ₀ = -0.0049 eV⁻¹, χ = -0.0046 eV⁻¹, U = 11.510 eV
Ag (atom 35 and its equivalents): n₀ = 9.9750, χ₀ = -0.0046 eV⁻¹, χ = -0.0043 eV⁻¹, U = 13.020 eV

Mean energy of the shell's filled levels (eV), polymorph S2, and the U at which r²SCAN+U meets HSE06: U in + (HSE06 − at U in) / (at U in + 1 − at U in)
element  measured from                      HSE06  at U in  at U in + 1  U (eV)
Ag       the mean of the filled O p levels  3.542  1.911    1.43         0.61

Our DFT code, linear response in r²SCAN+U, polymorph S2, in the lowest state of an earlier search, with U in = Ag 0.61 eV, Mn 6.2 eV, cell repeated 2×1×1
Crystal: 72 atoms, lattice volume = 709.366 Å³
Mn (atom 33 and its equivalents): n₀ = 4.9384, χ₀ = -0.2424 eV⁻¹, χ = -0.0938 eV⁻¹, U = 6.502 eV
Ag (atom 34 and its equivalents): n₀ = 9.9535, χ₀ = -0.0429 eV⁻¹, χ = -0.0311 eV⁻¹, U = 8.677 eV
Ag (atom 35 and its equivalents): n₀ = 9.9581, χ₀ = -0.0305 eV⁻¹, χ = -0.0242 eV⁻¹, U = 8.537 eV

Our DFT code, linear response in r²SCAN+U, polymorph S2, in the lowest state of the search below, with U in = Ag 8.61 eV, Mn 6.5 eV, cell repeated 2×1×1
Crystal: 72 atoms, lattice volume = 709.366 Å³
Mn (atom 33 and its equivalents): n₀ = 4.9334, χ₀ = -0.2278 eV⁻¹, χ = -0.0926 eV⁻¹, U = 6.413 eV
Ag (atom 34 and its equivalents): n₀ = 9.9816, χ₀ = -0.0025 eV⁻¹, χ = -0.0024 eV⁻¹, U = 14.542 eV
Ag (atom 35 and its equivalents): n₀ = 9.9819, χ₀ = -0.0024 eV⁻¹, χ = -0.0023 eV⁻¹, U = 17.339 eV



Occupation-matrix control in r²SCAN+U, polymorph S2, Mn with 5 electrons: 5 of 5 starts converged (the shell has 1 high-spin filling), and the lowest 5 are listed
start                        above lowest (eV an ion)  gap (eV)  moments (μB)
↑ z2 xz yz x2-y2 xy, ↓ none  0.0000                    1.16      O |m| 0.00 to 0.17 Mn +3.17 Ag -0.00,-0.00
↑ xz yz x2-y2 xy, ↓ yz       0.0000                    1.17      O |m| 0.00 to 0.17 Mn +3.17 Ag -0.00,-0.00
↑ xz yz x2-y2 xy, ↓ xz       0.0000                    1.16      O |m| 0.00 to 0.17 Mn +3.17 Ag -0.00,-0.00
↑ xz yz xy, ↓ yz xy          0.0000                    1.17      O |m| 0.00 to 0.17 Mn +3.17 Ag -0.00,-0.00
↑ xz yz xy, ↓ xz yz          1.5574                    1.97      O |m| 0.00 to 0.12 Mn +1.26 Ag -0.00,-0.00

Occupation-matrix control in r²SCAN+U, polymorph S2, Ag with 10 electrons: 1 of 1 starts converged (the shell has 1 high-spin filling), and the lowest 1 are listed
start                                     above lowest (eV an ion)  gap (eV)  moments (μB)
↑ z2 xz yz x2-y2 xy, ↓ z2 xz yz x2-y2 xy  0.0000                    1.16      O |m| 0.00 to 0.17 Mn +3.17 Ag -0.00,-0.00

U-ramping in r²SCAN+U, polymorph S2
share of U  E (eV)        gap (eV)
0           -32957.46155  0.974
0.1         -32957.02095  1.166
0.2         -32956.59226  1.338
0.4         -32955.77174  1.591
0.6         -32955.00497  1.495
0.8         -32954.29813  1.325
1           -32953.6546   1.164

The routes to the ground state at that U, polymorph S2. Each is named for its start, which the run is free to leave. The fillings tried have the nominal charge's count of electrons, or one within an electron of it. Where none of them beat the state that the search began with, an element's lowest filling is that state's
route                          E (eV)       gap (eV)  moments (μB)
lowest of all                  -32953.6546  1.164     O |m| 0.00 to 0.17 Mn +3.17 Ag -0.00,-0.00
each element's lowest filling  -32953.6546  1.163     O |m| 0.00 to 0.17 Mn +3.17 Ag -0.00,-0.00
Our code's search              -32953.6546  1.164     O |m| 0.00 to 0.17 Mn +3.17 Ag -0.00,-0.00
U-ramping                      -32953.6546  1.164     O |m| 0.00 to 0.17 Mn +3.17 Ag -0.00,-0.00

Collinear spin orders in r²SCAN+U, polymorph S2: the lowest 3 of 3, each against parallel spins in its own supercell (rows of the matrix on the primitive cell)
supercell    spins  above parallel (meV a primitive cell)  gap (eV)
100/010/002  ud     0.106                                  0.98
200/010/001  ud     0.343                                  0.98
101/010/002  ud     0.363                                  0.95

The order that is called the lowest from here on, polymorph S2
uu in 100/010/002

Heisenberg fit, E = −Σ J s·s′ over pairs of unit spins within 10.11 Å, polymorph S2: 3 orders, rms energy 0.295 meV, rms miss of an order that is left out 0.063 meV
pair   distance (Å)  pairs a cell  J (meV)         error (meV)
Mn–Mn  4.76–4.76     1             0.174           0.026
Mn–Mn  9.50–9.50     3             not determined
Mn–Mn  9.52–9.52     1             not determined

That rival above the lowest order, polymorph S2. It is the closest among the orders that fit one supercell with the lowest, kept their moments before the hybrid and differ from it in the fitted pairs' alignments. The hybrid's difference is rounded to a hundredth of a meV
functional  meV a primitive cell
r²SCAN+U    0.106
HSE06       0.010

No Monte Carlo for polymorph S2, as the fit doesn't determine the couplings: it has under four orders
range of the orders' energies, a spin, over k_B (K): 4.22

Our DFT code, the lowest of the runs with spin–orbit coupling, polymorph S2. Fully relativistic potentials give this energy a zero of its own.
Our DFT code, high-frequency dielectric response in HSE06, polymorph S2
The run left the spins that it started with, so it sets no share of exact exchange, and the final method is HSE06+D4.

On the structure relaxed in HSE06+D4, polymorph S2 (72 atoms, P-3, 10.061 Å³ an atom). The gaps are between the points of a coarse k-mesh, and so are upper limits
method and order        E (eV)        gap (eV)  net moment (μB)  moments (μB)
HSE06+D4, lowest order  -65800.13872  2.096     6.0              Mn +2.91,+2.91 Ag -0.00,-0.00,-0.00,-0.00

The lowest order's own cell after that relaxation, and its moments over 0.3 μB, polymorph S2
a =   4.7144   0.0303   0.0197  (Å; length 4.715)
b =  -0.0603   9.4189  -0.0068  (Å; length 9.419)
c =  -0.0688   0.0095  16.3124  (Å; length 16.313)
element  fractional position   moment (μB)
Mn       0.9974 0.9993 0.0009  +2.91
Mn       0.9974 0.4993 0.5009  +2.91

### Limits

An order is the lowest only among the collinear ones that were tried, and on the one state of the open shells that they started from. Any temperature is for classical spins with fitted couplings. For an open f shell that isn't half filled, those leave out the shell's large anisotropy, and the temperature is no prediction.

## Charges and bonding of MnAg2B12O21 in polymorph S2

It is one ordered structure, in space group P1.

Bader's analysis divides space at the surfaces across which the electron density has no gradient, so that each nucleus has a basin. The basins were found in the density of all electrons, rebuilt from the projector-augmented waves, with the weights of Yu and Trinkle in critic2. The smooth valence density was then added up in them, since a grid can't resolve the cusps at the nuclei.

The cell has 36 atoms, and these vectors in Å, which fix the axes x, y and z and all fractional coordinates: a₁ = (4.6666, -0.0043, 0.0030); a₂ = (-0.1278, 9.2698, -0.0033); a₃ = (0.0008, -4.6271, 8.2009). The density is that of r²SCAN+rVV10 in VASP at 600 eV, on a 4×2×2 mesh of k-points, and is tabulated on a grid of 80×160×160 points. A Hubbard U − J of 1.6 eV on the d shell of Mn is added, as calculated in VASP for this composition, chosen within the range tried to match HSE06's moment, and the structure is kept as it was relaxed, without a U and with the relaxation's own spins. The spins are parallel, as in the relaxation, which need not be the lowest order.

```
       N       E                     dE             d eps       ncg     rms          rms(c)
DAV:   1     0.385443983779E+04    0.38544E+04   -0.11803E+05  8902   0.196E+03
DAV:   2     0.157591267706E+03   -0.36968E+04   -0.34453E+04 10028   0.103E+03
DAV:   3    -0.415906173557E+03   -0.57350E+03   -0.54570E+03 12672   0.374E+02
DAV:   4    -0.458167243418E+03   -0.42261E+02   -0.41187E+02 13176   0.122E+02
DAV:   5    -0.460505371045E+03   -0.23381E+01   -0.22771E+01 11736   0.230E+01
DAV:   6    -0.460767580015E+03   -0.26221E+00   -0.25840E+00 12840   0.925E+00    0.376E+01
DAV:   7    -0.351539587792E+03    0.10923E+03   -0.58908E+01 12152   0.679E+01    0.230E+01
DAV:   8    -0.345535253101E+03    0.60043E+01   -0.20801E+01 12736   0.242E+01    0.132E+01
DAV:   9    -0.343560393662E+03    0.19749E+01   -0.72177E+00 12888   0.354E+01    0.900E+00
DAV:  10    -0.343552578810E+03    0.78149E-02   -0.15437E+00 12472   0.226E+01    0.597E+00
DAV:  11    -0.343462206632E+03    0.90372E-01   -0.10942E+00 12920   0.129E+01    0.321E+00
DAV:  12    -0.343541529780E+03   -0.79323E-01   -0.22623E-01 13076   0.490E+00    0.128E+00
DAV:  13    -0.343551072059E+03   -0.95423E-02   -0.57303E-02 12954   0.413E+00    0.489E-01
DAV:  14    -0.343551284425E+03   -0.21237E-03   -0.13628E-02 12616   0.138E+00    0.243E-01
DAV:  15    -0.343552787510E+03   -0.15031E-02   -0.33091E-03 13042   0.913E-01    0.154E-01
DAV:  16    -0.343552799077E+03   -0.11567E-04   -0.76224E-04 12868   0.414E-01    0.662E-02
DAV:  17    -0.343552860309E+03   -0.61232E-04   -0.51779E-04 12818   0.250E-01    0.387E-02
DAV:  18    -0.343552864311E+03   -0.40024E-05   -0.70022E-05  9540   0.125E-01
   1 F= -.34355286E+03 E0= -.34355286E+03  d E =-.135448E-12  mag=     3.0001
```

This is critic2's table, with the atoms in order of atomic number. Volumes are in bohr³, each of 0.14818 Å³. The last column has the valence electrons in each basin, and the columns cp, ncp and mult, which label the sites, aren't used. Nor are Pop and Lap, the sums of the whole density and its Laplacian, which the cusps spoil.

```
* Integrated atomic properties
# Integrable properties 1 to 4
# Id   cp   ncp   Name  Z   mult     Volume            Pop             Lap          electrons
  1    1    1      B    5   --   7.93368646E+00  2.56420391E+00 -9.35978987E-02  5.69916528E-01
  2    2    2      B    5   --   8.09548788E+00  2.57111351E+00  7.81522105E-02  5.76224943E-01
  3    3    3      B    5   --   7.93970975E+00  2.56633531E+00 -3.81970199E-02  5.72005674E-01
  4    4    4      B    5   --   9.72327826E+00  2.57766161E+00 -7.83446874E-03  5.85243469E-01
  5    5    5      B    5   --   7.88323655E+00  2.56265101E+00 -8.25874351E-02  5.70792138E-01
  6    6    6      B    5   --   8.03245607E+00  2.57316733E+00 -3.46871959E-02  5.72622124E-01
  7    7    7      B    5   --   1.01821411E+01  2.56544393E+00 -2.63667342E-02  5.71761774E-01
  8    8    8      B    5   --   9.80359581E+00  2.57309479E+00  2.49846111E-02  5.76860326E-01
  9    9    9      B    5   --   1.02231976E+01  2.57646658E+00 -2.46047377E-01  5.80334794E-01
  10   10   10     B    5   --   9.72203907E+00  2.56651998E+00 -9.89249643E-04  5.74938861E-01
  11   11   11     B    5   --   1.00852678E+01  2.57106338E+00  2.83612332E-01  5.78168526E-01
  12   12   12     B    5   --   9.98818373E+00  2.57010893E+00 -9.96394095E-02  5.79953584E-01
  13   13   13     O    8   --   8.97947873E+01  9.57080633E+00  4.44967603E-01  7.58705955E+00
  14   14   14     O    8   --   9.27634470E+01  9.57684781E+00 -7.04254457E-01  7.58890403E+00
  15   15   15     O    8   --   9.16648362E+01  9.58404967E+00  5.55674315E+00  7.59706690E+00
  16   16   16     O    8   --   9.50905214E+01  9.59043912E+00 -2.88021405E-01  7.61132669E+00
  17   17   17     O    8   --   8.97885013E+01  9.66046051E+00  2.57205088E+00  7.59109495E+00
  18   18   18     O    8   --   9.65885702E+01  9.61777664E+00 -1.50969511E-01  7.61087785E+00
  19   19   19     O    8   --   9.69602075E+01  9.60502199E+00 -3.09065551E-01  7.60843079E+00
  20   20   20     O    8   --   9.86193078E+01  9.66828891E+00 -4.07003742E-01  7.60772152E+00
  21   21   21     O    8   --   9.72547154E+01  9.59327470E+00 -1.04680065E-01  7.59708885E+00
  22   22   22     O    8   --   9.72754999E+01  9.59051127E+00 -1.10907899E-01  7.61013657E+00
  23   23   23     O    8   --   9.53930933E+01  9.59899830E+00  5.85107214E-02  7.60753491E+00
  24   24   24     O    8   --   1.00474569E+02  9.58784789E+00  5.50158277E-01  7.60496655E+00
  25   25   25     O    8   --   9.45902908E+01  9.54182930E+00 -7.19583258E-01  7.50252906E+00
  26   26   26     O    8   --   9.26284582E+01  9.51029073E+00  1.66172178E+00  7.51551320E+00
  27   27   27     O    8   --   8.75522360E+01  9.37901176E+00  7.11473860E-03  7.38258397E+00
  28   28   28     O    8   --   9.16508323E+01  9.47460711E+00 -6.85831143E-02  7.47018259E+00
  29   29   29     O    8   --   8.67417627E+01  9.39618388E+00 -5.88689598E+00  7.39232834E+00
  30   30   30     O    8   --   1.00278970E+02  9.19212227E+00  1.73155788E+00  7.20899437E+00
  31   31   31     O    8   --   9.19509985E+01  9.59834311E+00 -1.35387151E+00  7.61585874E+00
  32   32   32     O    8   --   9.30810840E+01  9.63537962E+00 -1.48086820E+01  7.62680325E+00
  33   33   33     O    8   --   9.20319828E+01  9.61931283E+00  2.37806810E-01  7.62557553E+00
  34   34   34     Mn   25  --   5.62473515E+01  2.43814986E+01  5.08911734E+00  1.30549101E+01
  35   35   35     Ag   47  --   1.30530472E+02  4.82363243E+01 -4.86022957E+00  1.82365770E+01
  36   36   36     Ag   47  --   1.24951135E+02  5.75029828E+01  1.21061965E+01  1.82371121E+01
------------------------------------------------------------------------------------------------
  Sum                            2.39351591E+03  3.61550040E+02 -3.33777450E-12  2.15000000E+02
```

critic2 took 6.3 s, reading the grids included, with 16 threads (AMD EPYC).

The basins hold 215.000 of the cell's 215 valence electrons, and fill 354.68 of its 354.68 Å³. An atom's charge is the valence count that the calculation gives it, less the electrons N in its basin. Its radius is that of a sphere of the basin's volume.

The moments are sums of VASP's spin density in soft-edged spheres round the atoms, as large as can be without overlapping (radii Mn 0.81 Å). They miss the spin between the spheres, so they can lie below VASP's projected moments.

| Site | Atoms | Fractional position | Valence | N | Charge (e) | Volume (Å³) | Radius (Å) | Moment in a sphere (μB) |
| --- | --- | --- | --- | --- | --- | --- | --- | --- |
| Mn | 1 | 0.978 0.007 0.007 | 15 | 13.055 | +1.945 | 8.33 | 1.26 | +2.65 |
| Ag1 | 1 | 0.374 0.658 0.339 | 19 | 18.237 | +0.763 | 19.34 | 1.67 | 0.00 |
| Ag2 | 1 | 0.613 0.338 0.674 | 19 | 18.237 | +0.763 | 18.52 | 1.64 | 0.00 |
| B1 | 1 | 0.008 0.682 0.869 | 3 | 0.570 | +2.430 | 1.18 | 0.65 | 0.00 |
| B2 | 1 | 0.887 0.304 0.128 | 3 | 0.576 | +2.424 | 1.20 | 0.66 | +0.01 |
| B3 | 1 | 0.048 0.184 0.313 | 3 | 0.572 | +2.428 | 1.18 | 0.65 | 0.00 |
| B4 | 1 | 0.140 0.113 0.772 | 3 | 0.585 | +2.415 | 1.44 | 0.70 | 0.00 |
| B5 | 1 | 0.984 0.860 0.182 | 3 | 0.571 | +2.429 | 1.17 | 0.65 | 0.00 |
| B6 | 1 | 0.961 0.820 0.687 | 3 | 0.573 | +2.427 | 1.19 | 0.66 | 0.00 |
| B7 | 1 | 0.262 0.395 0.992 | 3 | 0.572 | +2.428 | 1.51 | 0.71 | 0.00 |
| B8 | 1 | 0.339 0.019 0.396 | 3 | 0.577 | +2.423 | 1.45 | 0.70 | 0.00 |
| B9 | 1 | 0.747 0.989 0.582 | 3 | 0.580 | +2.420 | 1.51 | 0.71 | 0.00 |
| B10 | 1 | 0.671 0.617 0.032 | 3 | 0.575 | +2.425 | 1.44 | 0.70 | 0.00 |
| B11 | 1 | 0.292 0.593 0.620 | 3 | 0.578 | +2.422 | 1.49 | 0.71 | 0.00 |
| B12 | 1 | 0.692 0.404 0.403 | 3 | 0.580 | +2.420 | 1.48 | 0.71 | 0.00 |
| O1 | 1 | 0.808 0.573 0.889 | 6 | 7.587 | -1.587 | 13.31 | 1.47 | 0.00 |
| O2 | 1 | 0.141 0.691 0.575 | 6 | 7.589 | -1.589 | 13.75 | 1.49 | 0.00 |
| O3 | 1 | 0.882 0.313 0.436 | 6 | 7.597 | -1.597 | 13.58 | 1.48 | 0.00 |
| O4 | 1 | 0.030 0.415 0.085 | 6 | 7.611 | -1.611 | 14.09 | 1.50 | 0.00 |
| O5 | 1 | 0.175 0.880 0.311 | 6 | 7.591 | -1.591 | 13.31 | 1.47 | 0.00 |
| O6 | 1 | 0.961 0.110 0.656 | 6 | 7.611 | -1.611 | 14.31 | 1.51 | 0.00 |
| O7 | 1 | 0.752 0.753 0.172 | 6 | 7.608 | -1.608 | 14.37 | 1.51 | 0.00 |
| O8 | 1 | 0.224 0.586 0.756 | 6 | 7.608 | -1.608 | 14.61 | 1.52 | 0.00 |
| O9 | 1 | 0.691 0.402 0.259 | 6 | 7.597 | -1.597 | 14.41 | 1.51 | 0.00 |
| O10 | 1 | 0.317 0.248 0.852 | 6 | 7.610 | -1.610 | 14.41 | 1.51 | 0.00 |
| O11 | 1 | 0.297 0.157 0.384 | 6 | 7.607 | -1.607 | 14.14 | 1.50 | 0.00 |
| O12 | 1 | 0.744 0.854 0.601 | 6 | 7.605 | -1.605 | 14.89 | 1.53 | 0.00 |
| O13 | 1 | 0.135 0.812 0.026 | 6 | 7.503 | -1.503 | 14.02 | 1.50 | -0.01 |
| O14 | 1 | 0.152 0.978 0.797 | 6 | 7.516 | -1.516 | 13.73 | 1.49 | -0.02 |
| O15 | 1 | 0.123 0.216 0.176 | 6 | 7.383 | -1.383 | 12.97 | 1.46 | -0.05 |
| O16 | 1 | 0.845 0.793 0.819 | 6 | 7.470 | -1.470 | 13.58 | 1.48 | -0.01 |
| O17 | 1 | 0.867 0.025 0.213 | 6 | 7.392 | -1.392 | 12.85 | 1.45 | -0.05 |
| O18 | 1 | 0.754 0.154 0.996 | 6 | 7.209 | -1.209 | 14.86 | 1.53 | +0.01 |
| O19 | 1 | 0.442 0.528 0.042 | 6 | 7.616 | -1.616 | 13.63 | 1.48 | 0.00 |
| O20 | 1 | 0.514 0.503 0.527 | 6 | 7.627 | -1.627 | 13.79 | 1.49 | 0.00 |
| O21 | 1 | 0.541 0.027 0.506 | 6 | 7.626 | -1.626 | 13.64 | 1.48 | 0.00 |

For an error bar the charges were found again in r²SCAN+U with lighter settings: 500 eV, a 2×1×1 mesh, a grid of 72×128×144 points and no rVV10.

```
* Integrated atomic properties
# Integrable properties 1 to 4
# Id   cp   ncp   Name  Z   mult     Volume            Pop             Lap          electrons
  1    1    1      B    5   --   7.94108621E+00  2.56423471E+00 -1.00657999E-01  5.73752206E-01
  2    2    2      B    5   --   8.06705939E+00  2.57384960E+00  1.80112331E-01  5.78646060E-01
  3    3    3      B    5   --   8.03675056E+00  2.56571449E+00  5.48242896E-02  5.77972192E-01
  4    4    4      B    5   --   9.70971492E+00  2.58165067E+00 -6.41225861E-01  5.89122241E-01
  5    5    5      B    5   --   7.96898807E+00  2.57761453E+00  1.76286223E-01  5.76597870E-01
  6    6    6      B    5   --   8.12251671E+00  2.58783099E+00 -3.54912276E-01  5.78535917E-01
  7    7    7      B    5   --   1.02689109E+01  2.57089522E+00  2.14673525E-02  5.78545621E-01
  8    8    8      B    5   --   9.73573956E+00  2.56636680E+00 -4.97832338E-01  5.79586842E-01
  9    9    9      B    5   --   1.01772700E+01  2.57533337E+00  7.23319209E-02  5.83979515E-01
  10   10   10     B    5   --   9.92202886E+00  2.57509484E+00  6.82595360E-02  5.84002987E-01
  11   11   11     B    5   --   1.03282999E+01  2.58864575E+00  1.63833500E-01  5.87930935E-01
  12   12   12     B    5   --   1.02240427E+01  2.58385460E+00  4.53915884E-01  5.90393624E-01
  13   13   13     O    8   --   8.98456628E+01  9.58075254E+00 -1.17208427E-01  7.58445014E+00
  14   14   14     O    8   --   9.25968619E+01  9.56530143E+00 -9.48659529E-02  7.58430943E+00
  15   15   15     O    8   --   9.15759095E+01  9.57513899E+00 -1.51327443E+00  7.59178779E+00
  16   16   16     O    8   --   9.49134878E+01  9.65762267E+00 -2.20368526E-01  7.60636178E+00
  17   17   17     O    8   --   8.98721097E+01  9.57976318E+00 -1.64398034E+00  7.59044335E+00
  18   18   18     O    8   --   9.69246554E+01  9.60886197E+00 -2.72496576E-01  7.60922406E+00
  19   19   19     O    8   --   9.68485751E+01  9.58396264E+00 -1.88049470E-01  7.60278374E+00
  20   20   20     O    8   --   9.88429389E+01  9.67447780E+00 -4.46805447E-01  7.60349287E+00
  21   21   21     O    8   --   9.72913365E+01  9.58639868E+00 -9.90427481E-02  7.59247471E+00
  22   22   22     O    8   --   9.71558614E+01  9.65207217E+00 -6.60844514E-02  7.60481404E+00
  23   23   23     O    8   --   9.54548667E+01  9.59830089E+00  6.05266981E-01  7.60502485E+00
  24   24   24     O    8   --   1.00437214E+02  9.56880211E+00 -3.82794909E-01  7.60075421E+00
  25   25   25     O    8   --   9.47662548E+01  9.51780411E+00 -2.30023888E+00  7.50334607E+00
  26   26   26     O    8   --   9.26055872E+01  9.52732110E+00  1.18108555E+00  7.51453869E+00
  27   27   27     O    8   --   8.77682751E+01  9.36390900E+00  3.03719312E-01  7.38356598E+00
  28   28   28     O    8   --   9.16482618E+01  9.45907456E+00  1.06222108E+00  7.46982642E+00
  29   29   29     O    8   --   8.65195968E+01  9.34990103E+00 -2.76848622E+00  7.38773620E+00
  30   30   30     O    8   --   1.00527967E+02  9.18406577E+00 -1.49117451E-01  7.20697633E+00
  31   31   31     O    8   --   9.18931654E+01  9.60033653E+00 -1.80659062E-01  7.61183940E+00
  32   32   32     O    8   --   9.28200756E+01  9.62385311E+00 -4.98544816E+00  7.62088416E+00
  33   33   33     O    8   --   9.21867697E+01  9.61648098E+00 -6.85723684E-02  7.62495409E+00
  34   34   34     Mn   25  --   5.56747764E+01  2.27665906E+01  4.42348013E+00  1.30568178E+01
  35   35   35     Ag   47  --   1.30293317E+02  4.64605499E+01  6.05172617E+00  1.82322167E+01
  36   36   36     Ag   47  --   1.24549976E+02  4.80260875E+01  2.27359163E+00  1.82323135E+01
------------------------------------------------------------------------------------------------
  Sum                            2.39351591E+03  3.48638515E+02  2.97140090E-12  2.15000002E+02
```

critic2 took 4.8 s, reading the grids included, with 16 threads (Intel(R) Xeon(R) Processor @ 2.80GHz).

Then they were found with those settings in the hybrid HSE06, with no U.

```
       N       E                     dE             d eps       ncg     rms          rms(c)
DAV:   1    -0.328118899182E+03   -0.32812E+03   -0.28911E+00  1488   0.160E+01    0.144E+00
DAV:   2    -0.328119683089E+03   -0.78391E-03   -0.19458E-01  1800   0.760E+00    0.982E-01
DAV:   3    -0.328111678993E+03    0.80041E-02   -0.39819E-02  1848   0.304E+00    0.655E-01
DAV:   4    -0.328108267989E+03    0.34110E-02   -0.15418E-02  1760   0.122E+00    0.368E-01
DAV:   5    -0.328107938400E+03    0.32959E-03   -0.38913E-03  1336   0.654E-01    0.240E-01
DAV:   6    -0.328107762454E+03    0.17595E-03   -0.10198E-03   688   0.430E-01    0.178E-01
DAV:   7    -0.328107600252E+03    0.16220E-03   -0.38641E-04   592   0.327E-01    0.132E-01
DAV:   8    -0.328107557886E+03    0.42366E-04   -0.47347E-04   592   0.261E-01    0.980E-02
DAV:   9    -0.328107562947E+03   -0.50610E-05   -0.53376E-04   608   0.220E-01    0.723E-02
DAV:  10    -0.328107576687E+03   -0.13740E-04   -0.28259E-04   576   0.237E-01    0.537E-02
DAV:  11    -0.328107593457E+03   -0.16770E-04   -0.22475E-04   576   0.200E-01    0.401E-02
DAV:  12    -0.328107611391E+03   -0.17934E-04   -0.17943E-04   576   0.190E-01    0.300E-02
DAV:  13    -0.328107627552E+03   -0.16161E-04   -0.14180E-04   576   0.173E-01    0.229E-02
DAV:  14    -0.328107641703E+03   -0.14151E-04   -0.11728E-04   576   0.155E-01
   1 F= -.32810764E+03 E0= -.32810764E+03  d E =-.458651E-40  mag=     3.0000
```

```
* Integrated atomic properties
# Integrable properties 1 to 4
# Id   cp   ncp   Name  Z   mult     Volume            Pop             Lap          electrons
  1    1    1      B    5   --   8.17147945E+00  2.58353762E+00 -1.04429520E-01  5.92974600E-01
  2    2    2      B    5   --   8.28945113E+00  2.59209440E+00  1.70028551E-01  5.96788376E-01
  3    3    3      B    5   --   8.26413383E+00  2.58438519E+00  5.28622231E-02  5.96551225E-01
  4    4    4      B    5   --   9.93883456E+00  2.59598551E+00 -6.43722745E-01  6.03346753E-01
  5    5    5      B    5   --   8.19830388E+00  2.59685610E+00  1.70452266E-01  5.95752450E-01
  6    6    6      B    5   --   8.34791233E+00  2.60648296E+00 -3.68993499E-01  5.97106842E-01
  7    7    7      B    5   --   1.05397322E+01  2.58672924E+00  1.68195940E-02  5.94283965E-01
  8    8    8      B    5   --   9.99436508E+00  2.58253605E+00 -4.88088401E-01  5.95661158E-01
  9    9    9      B    5   --   1.04505425E+01  2.59132004E+00  8.67838253E-02  5.99869839E-01
  10   10   10     B    5   --   1.01845983E+01  2.59118770E+00  6.63103575E-02  6.00010690E-01
  11   11   11     B    5   --   1.05916604E+01  2.60468357E+00  1.72305579E-01  6.03878182E-01
  12   12   12     B    5   --   1.04779452E+01  2.59976392E+00  4.55395474E-01  6.06218440E-01
  13   13   13     O    8   --   8.97397531E+01  9.57308185E+00 -1.02622573E-01  7.57678763E+00
  14   14   14     O    8   --   9.25655443E+01  9.55916394E+00 -2.94363195E-02  7.57820045E+00
  15   15   15     O    8   --   9.15546900E+01  9.56886108E+00 -1.66073583E+00  7.58550118E+00
  16   16   16     O    8   --   9.48949794E+01  9.65048630E+00 -2.45065531E-01  7.59935117E+00
  17   17   17     O    8   --   8.97915757E+01  9.57285722E+00 -1.60257978E+00  7.58349672E+00
  18   18   18     O    8   --   9.69383751E+01  9.60002009E+00 -2.67599475E-01  7.60065818E+00
  19   19   19     O    8   --   9.68339003E+01  9.57599488E+00 -1.76006385E-01  7.59479176E+00
  20   20   20     O    8   --   9.88305815E+01  9.66649389E+00 -4.32450196E-01  7.59555156E+00
  21   21   21     O    8   --   9.72973471E+01  9.57966464E+00 -9.12120453E-02  7.58587149E+00
  22   22   22     O    8   --   9.70892817E+01  9.64415652E+00 -9.66153418E-02  7.59714998E+00
  23   23   23     O    8   --   9.53732889E+01  9.58991813E+00  6.08001736E-01  7.59661489E+00
  24   24   24     O    8   --   1.00413363E+02  9.56002175E+00 -4.02120465E-01  7.59213467E+00
  25   25   25     O    8   --   9.48407449E+01  9.51508324E+00 -2.28778377E+00  7.50004039E+00
  26   26   26     O    8   --   9.25294386E+01  9.52214568E+00  1.24730954E+00  7.50915989E+00
  27   27   27     O    8   --   8.76785380E+01  9.35449649E+00  3.55049485E-01  7.37403887E+00
  28   28   28     O    8   --   9.16722104E+01  9.45614292E+00  1.04690932E+00  7.46648019E+00
  29   29   29     O    8   --   8.63840722E+01  9.33977410E+00 -2.78146745E+00  7.37743267E+00
  30   30   30     O    8   --   1.00366437E+02  9.17266857E+00 -1.44012181E-01  7.19591667E+00
  31   31   31     O    8   --   9.17704282E+01  9.59174669E+00 -1.70340716E-01  7.60331595E+00
  32   32   32     O    8   --   9.27476484E+01  9.61575545E+00 -4.90539365E+00  7.61285662E+00
  33   33   33     O    8   --   9.21204547E+01  9.60822221E+00 -6.09097990E-02  7.61682640E+00
  34   34   34     Mn   25  --   5.54811406E+01  2.27421029E+01  4.33739538E+00  1.30305240E+01
  35   35   35     Ag   47  --   1.29416787E+02  4.64486762E+01  5.42406061E+00  1.82218238E+01
  36   36   36     Ag   47  --   1.23736372E+02  4.80153915E+01  2.85190173E+00  1.82230347E+01
------------------------------------------------------------------------------------------------
  Sum                            2.39351591E+03  3.48638488E+02  9.45687972E-12  2.15000002E+02
```

The error bar is the root of the sum of the squares of the two changes in each element's mean. It covers the settings and the choice between these two functionals, and not the choice of how to divide space.

| Element | First run (e) | Lighter settings (e) | HSE06 (e) | ± |
| --- | --- | --- | --- | --- |
| Mn | +1.945 | +1.943 | +1.970 | 0.026 |
| Ag | +0.763 | +0.768 | +0.778 | 0.011 |
| B | +2.424 | +2.418 | +2.401 | 0.018 |
| O | -1.551 | -1.548 | -1.540 | 0.008 |

Hirshfeld's rule divides space otherwise. It shares the density at each point among the atoms in proportion to their free, neutral densities, and usually gives smaller charges. Here it was applied to the smooth valence density of the first run.

```
* Integrated atomic properties
# Integrable properties 1 to 4
# Id   cp   ncp   Name  Z   mult     Volume            Pop             Lap          electrons
  1    1    1      B    5   --   6.14250207E+01  4.75664986E+00  4.66598185E+00  2.78145929E+00
  2    2    2      B    5   --   6.22763696E+01  4.76949085E+00  4.66091098E+00  2.79422773E+00
  3    3    3      B    5   --   6.07730965E+01  4.75818193E+00  4.64697104E+00  2.78351496E+00
  4    4    4      B    5   --   6.96015593E+01  4.68419697E+00  4.23348085E+00  2.71344856E+00
  5    5    5      B    5   --   6.05046926E+01  4.75832259E+00  4.65932171E+00  2.78587527E+00
  6    6    6      B    5   --   6.18413633E+01  4.75356049E+00  4.64390727E+00  2.77193109E+00
  7    7    7      B    5   --   7.33624943E+01  4.68785366E+00  4.27343758E+00  2.71653751E+00
  8    8    8      B    5   --   7.00883894E+01  4.71037937E+00  4.31935191E+00  2.73649957E+00
  9    9    9      B    5   --   7.24960632E+01  4.69823608E+00  4.23293418E+00  2.72440514E+00
  10   10   10     B    5   --   7.17704544E+01  4.70493424E+00  4.32375346E+00  2.73567945E+00
  11   11   11     B    5   --   7.31298155E+01  4.70518048E+00  4.29042450E+00  2.73478230E+00
  12   12   12     B    5   --   7.14529023E+01  4.70748837E+00  4.29310126E+00  2.73973121E+00
  13   13   13     O    8   --   5.26937073E+01  8.20306378E+00 -2.84455395E+00  6.20703354E+00
  14   14   14     O    8   --   5.40762425E+01  8.20922641E+00 -2.84082064E+00  6.20903386E+00
  15   15   15     O    8   --   5.41297241E+01  8.21445379E+00 -2.83889157E+00  6.21491723E+00
  16   16   16     O    8   --   5.54214932E+01  8.21255122E+00 -2.86330093E+00  6.22051024E+00
  17   17   17     O    8   --   5.30756166E+01  8.29193699E+00 -2.83981683E+00  6.21011231E+00
  18   18   18     O    8   --   5.53995858E+01  8.21309867E+00 -2.87666199E+00  6.19265694E+00
  19   19   19     O    8   --   5.65420125E+01  8.23089831E+00 -2.81841698E+00  6.22124688E+00
  20   20   20     O    8   --   5.72996061E+01  8.29343489E+00 -2.81504879E+00  6.21980381E+00
  21   21   21     O    8   --   5.64048075E+01  8.22415028E+00 -2.81064274E+00  6.21538767E+00
  22   22   22     O    8   --   5.57327334E+01  8.18383278E+00 -2.87232821E+00  6.18927733E+00
  23   23   23     O    8   --   5.57614415E+01  8.22035454E+00 -2.83874452E+00  6.21583127E+00
  24   24   24     O    8   --   5.82542926E+01  8.20687116E+00 -2.80814806E+00  6.21084660E+00
  25   25   25     O    8   --   5.54820783E+01  8.25228178E+00 -2.85590524E+00  6.20653934E+00
  26   26   26     O    8   --   5.44144429E+01  8.18115944E+00 -2.88924812E+00  6.17854550E+00
  27   27   27     O    8   --   5.45786532E+01  8.17621625E+00 -2.70196980E+00  6.17555891E+00
  28   28   28     O    8   --   5.50599745E+01  8.20479877E+00 -2.82374972E+00  6.19457430E+00
  29   29   29     O    8   --   5.31662980E+01  8.18154898E+00 -2.75072309E+00  6.17323979E+00
  30   30   30     O    8   --   6.38367771E+01  8.24111717E+00 -2.12845623E+00  6.25712722E+00
  31   31   31     O    8   --   5.23972049E+01  8.18667362E+00 -2.93842070E+00  6.18957371E+00
  32   32   32     O    8   --   5.27224948E+01  8.21957858E+00 -2.96243276E+00  6.19613435E+00
  33   33   33     O    8   --   5.19917080E+01  8.20049416E+00 -2.98082070E+00  6.19200775E+00
  34   34   34     Mn   25  --   1.24141172E+02  2.58025666E+01  3.48148973E+00  1.44545132E+01
  35   35   35     Ag   47  --   1.53969786E+02  4.86144726E+01  1.17320875E+00  1.86136562E+01
  36   36   36     Ag   47  --   1.48241836E+02  5.78907841E+01  1.20082649E+00  1.86237800E+01
------------------------------------------------------------------------------------------------
  Sum                            2.39351591E+03  3.61550040E+02 -8.33952907E-11  2.15000000E+02
```

critic2 took 13.8 s, reading the grids included, with 16 threads (AMD EPYC).

| Element | Valence | Mean N | Hirshfeld charge (e) | Bader charge (e) |
| --- | --- | --- | --- | --- |
| Mn | 15 | 14.454 | +0.546 | +1.945 |
| Ag | 19 | 18.619 | +0.381 | +0.763 |
| B | 3 | 2.752 | +0.249 | +2.424 |
| O | 6 | 6.204 | -0.204 | -1.551 |

The nominal charges are oxidation states that were assumed with the composition, and not calculated, so they need not be this structure's. Against them the mean Bader charges are Mn +1.95 for +2 (97%), Ag +0.76 for +2 (38%), B +2.42 for +3 (81%) and O -1.55 for -2 (78%).

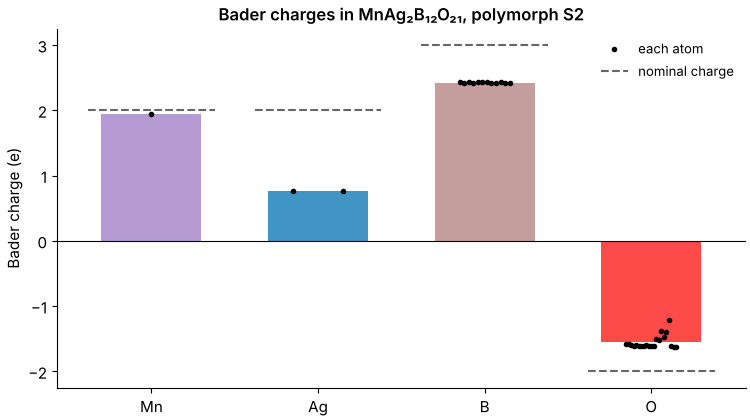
The Bader charge of each atom (dots) and each element's mean (bars), with the assumed nominal charges (dashed).

Neighbours are pairs with no third atom in the sphere that they span, and within 1.2 times either atom's nearest distance, with each distance scaled by the two covalent radii. A contact with under a fifth of the density of the densest one between the same elements is left out, as is one whose line dips twice. Along each pair's straight line the density of all electrons was interpolated, and its least value found. That lies close to the bond critical point of an unbent bond. It is low where closed shells touch, and higher where electrons are shared. Its place divides the distance into two radii.

| Pair | Distance (Å) | In the cell | Least density (e/Å³) | First radius (Å) | Second radius (Å) |
| --- | --- | --- | --- | --- | --- |
| B9–O12 | 1.340 | 1 | 1.536 | 0.44 | 0.90 |
| B11–O8 | 1.349 | 1 | 1.500 | 0.45 | 0.90 |
| B12–O9 | 1.349 | 1 | 1.499 | 0.45 | 0.90 |
| B8–O11 | 1.350 | 1 | 1.495 | 0.45 | 0.90 |
| B7–O4 | 1.351 | 1 | 1.493 | 0.45 | 0.91 |
| B10–O7 | 1.351 | 1 | 1.494 | 0.45 | 0.91 |
| B9–O21 | 1.355 | 1 | 1.391 | 0.45 | 0.91 |
| B8–O5 | 1.356 | 1 | 1.479 | 0.45 | 0.91 |
| B7–O19 | 1.359 | 1 | 1.387 | 0.45 | 0.91 |
| B11–O20 | 1.359 | 1 | 1.367 | 0.45 | 0.91 |
| B10–O1 | 1.360 | 1 | 1.456 | 0.45 | 0.91 |
| B4–O6 | 1.364 | 1 | 1.446 | 0.45 | 0.91 |
| B12–O20 | 1.365 | 1 | 1.339 | 0.45 | 0.91 |
| B4–O10 | 1.366 | 1 | 1.430 | 0.45 | 0.92 |
| B12–O3 | 1.367 | 1 | 1.438 | 0.45 | 0.92 |
| B10–O19 | 1.370 | 1 | 1.340 | 0.45 | 0.92 |
| B11–O2 | 1.371 | 1 | 1.417 | 0.45 | 0.92 |
| B7–O10 | 1.373 | 1 | 1.360 | 0.45 | 0.92 |
| B8–O21 | 1.376 | 1 | 1.302 | 0.45 | 0.92 |
| B4–O14 | 1.383 | 1 | 1.389 | 0.46 | 0.93 |
| B9–O6 | 1.393 | 1 | 1.340 | 0.46 | 0.93 |
| B5–O7 | 1.422 | 1 | 1.246 | 0.47 | 0.95 |
| B3–O3 | 1.423 | 1 | 1.242 | 0.47 | 0.95 |
| B1–O8 | 1.426 | 1 | 1.230 | 0.47 | 0.96 |
| B3–O11 | 1.426 | 1 | 1.230 | 0.47 | 0.96 |
| B6–O2 | 1.431 | 1 | 1.217 | 0.46 | 0.97 |
| B2–O4 | 1.433 | 1 | 1.183 | 0.47 | 0.96 |
| B6–O12 | 1.438 | 1 | 1.196 | 0.46 | 0.98 |
| B5–O5 | 1.442 | 1 | 1.176 | 0.46 | 0.98 |
| B1–O1 | 1.444 | 1 | 1.167 | 0.46 | 0.98 |
| B2–O9 | 1.446 | 1 | 1.166 | 0.46 | 0.98 |
| B2–O18 | 1.464 | 1 | 1.158 | 0.47 | 1.00 |
| B6–O16 | 1.474 | 1 | 1.106 | 0.47 | 1.00 |
| B1–O13 | 1.489 | 1 | 1.056 | 0.48 | 1.01 |
| B5–O13 | 1.497 | 1 | 1.039 | 0.48 | 1.02 |
| B3–O15 | 1.504 | 1 | 1.021 | 0.48 | 1.02 |
| B5–O17 | 1.523 | 1 | 0.961 | 0.49 | 1.04 |
| B1–O16 | 1.537 | 1 | 0.930 | 0.49 | 1.05 |
| B3–O17 | 1.539 | 1 | 0.927 | 0.49 | 1.05 |
| B2–O15 | 1.573 | 1 | 0.852 | 0.50 | 1.07 |
| B6–O14 | 1.575 | 1 | 0.839 | 0.50 | 1.07 |
| Mn–O18 | 1.779 | 1 | 1.117 | 0.89 | 0.89 |
| Mn–O15 | 1.917 | 1 | 0.776 | 0.94 | 0.98 |
| Mn–O17 | 1.927 | 1 | 0.756 | 0.94 | 0.98 |
| Mn–O16 | 1.991 | 1 | 0.635 | 0.98 | 1.02 |
| Mn–O14 | 2.038 | 1 | 0.525 | 0.98 | 1.06 |
| Mn–O13 | 2.042 | 1 | 0.559 | 1.00 | 1.04 |
| Ag2–O1 | 2.300 | 1 | 0.362 | 1.20 | 1.10 |
| Ag1–O2 | 2.355 | 1 | 0.318 | 1.22 | 1.13 |
| Ag1–O5 | 2.404 | 1 | 0.287 | 1.25 | 1.15 |
| Ag1–O19 | 2.468 | 1 | 0.251 | 1.28 | 1.18 |
| Ag2–O3 | 2.485 | 1 | 0.240 | 1.29 | 1.19 |
| Ag2–O21 | 2.531 | 1 | 0.221 | 1.32 | 1.21 |
| Ag2–O20 | 2.562 | 1 | 0.207 | 1.33 | 1.23 |
| Ag1–O9 | 2.596 | 1 | 0.188 | 1.35 | 1.25 |
| Ag2–O10 | 2.596 | 1 | 0.190 | 1.35 | 1.25 |
| Ag2–O6 | 2.622 | 1 | 0.177 | 1.39 | 1.23 |
| Ag2–O8 | 2.752 | 1 | 0.134 | 1.43 | 1.32 |
| Ag1–O7 | 2.776 | 1 | 0.126 | 1.44 | 1.33 |
| Ag1–O12 | 2.802 | 1 | 0.121 | 1.46 | 1.34 |
| Ag1–O4 | 2.824 | 1 | 0.123 | 1.47 | 1.36 |

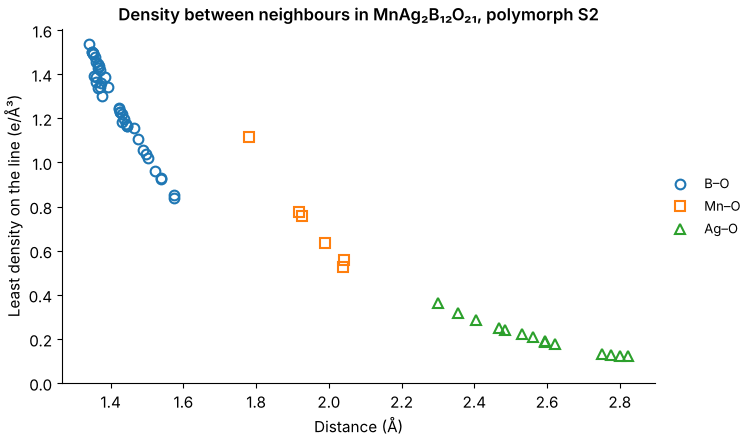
The least electron density on the straight line between each pair of neighbours, against their distance.

This is the density in e/Å³ along the densest contact of each pair of elements, against the share of the way from the first atom to the second.

| Share | B–O, 1.34 Å | Mn–O, 1.78 Å | Ag–O, 2.30 Å |
| --- | --- | --- | --- |
| 0.15 | 12.9 | 22.8 | 21.3 |
| 0.20 | 4.63 | 15.9 | 13.7 |
| 0.25 | 2.22 | 9.81 | 7.52 |
| 0.30 | 1.6 | 5.4 | 3.66 |
| 0.35 | 1.55 | 2.96 | 1.76 |
| 0.40 | 1.7 | 1.77 | 0.893 |
| 0.45 | 1.95 | 1.26 | 0.512 |
| 0.50 | 2.29 | 1.12 | 0.374 |
| 0.55 | 2.72 | 1.21 | 0.379 |
| 0.60 | 3.27 | 1.49 | 0.5 |
| 0.65 | 3.99 | 1.98 | 0.773 |
| 0.70 | 4.88 | 2.72 | 1.3 |
| 0.75 | 5.91 | 3.77 | 2.21 |
| 0.80 | 7.3 | 5.1 | 3.74 |
| 0.85 | 12.2 | 6.91 | 5.92 |

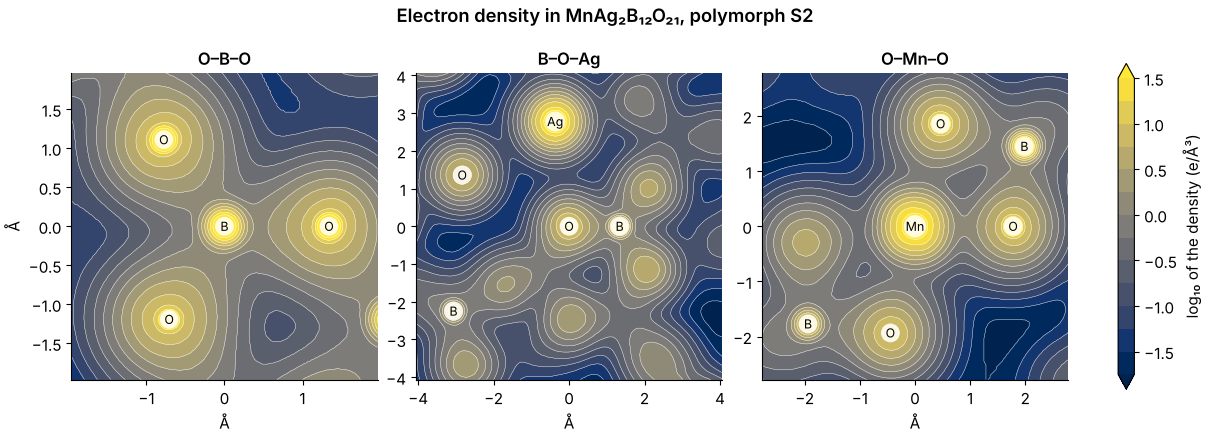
The density of all electrons in planes through O–B–O, B–O–Ag and O–Mn–O, with contours a quarter of a decade apart. Atoms within 0.35 Å of a plane are labelled.

The electron localisation function, ELF, is near 1 where electrons pair, 0.5 in a uniform gas, and near 0 between closed shells. It was found from the smooth valence orbitals, as the mean of the two spins', on a grid of 28×56×56 points, so it is only qualitative near a nucleus, and means nothing inside the cores. These are its values along the same lines.

| Share | B–O | Mn–O | Ag–O |
| --- | --- | --- | --- |
| 0.25 | 0.47 | 0.66 | 0.62 |
| 0.30 | 0.68 | 0.58 | 0.56 |
| 0.35 | 0.82 | 0.43 | 0.43 |
| 0.40 | 0.87 | 0.29 | 0.26 |
| 0.45 | 0.88 | 0.23 | 0.12 |
| 0.50 | 0.88 | 0.32 | 0.08 |
| 0.55 | 0.88 | 0.52 | 0.15 |
| 0.60 | 0.86 | 0.71 | 0.40 |
| 0.65 | 0.82 | 0.79 | 0.72 |
| 0.70 | 0.76 | 0.79 | 0.86 |
| 0.75 | 0.65 | 0.74 | 0.88 |

| Pair | Mean ELF where the density is least |
| --- | --- |
| B–O | 0.72 |
| Mn–O | 0.23 |
| Ag–O | 0.06 |

Only the outer shell of B counts in this ELF, which raises it beside that element even where a bond is ionic. A high value there doesn't show covalent bonding.

Its maxima above 0.6 that lie over 0.45 Å from every nucleus mark bonding pairs, lone pairs, or the closed outer shell of an anion or a cation. One this close to a heavy atom can lie inside its core. In a void with almost no density the function is unreliable. Those over 0.5 Å beyond the nearest atom's covalent radius aren't listed. This is the highest beside each site.

| Nearest site | ELF | Fractional position | Distance (Å) | Next nearest | Its distance (Å) |
| --- | --- | --- | --- | --- | --- |
| O12 | 0.90 | 0.857 0.839 0.643 | 0.72 | B6 | 0.72 |
| O3 | 0.90 | 0.964 0.250 0.375 | 0.70 | B3 | 0.72 |
| O15 | 0.90 | 0.250 0.232 0.161 | 0.64 | B2 | 1.91 |
| O6 | 0.90 | 0.964 0.161 0.643 | 0.54 | B4 | 1.70 |
| O16 | 0.90 | 0.714 0.786 0.821 | 0.62 | B6 | 1.84 |
| O9 | 0.90 | 0.786 0.357 0.196 | 0.69 | B2 | 0.76 |
| O17 | 0.90 | 0.750 0.036 0.232 | 0.57 | B3 | 1.82 |
| O11 | 0.90 | 0.179 0.161 0.339 | 0.71 | B3 | 0.73 |
| B5 | 0.90 | 0.071 0.875 0.250 | 0.71 | O5 | 0.74 |
| O7 | 0.90 | 0.857 0.804 0.179 | 0.65 | B5 | 0.77 |
| O1 | 0.90 | 0.893 0.625 0.875 | 0.68 | B1 | 0.77 |
| O8 | 0.90 | 0.286 0.536 0.768 | 0.61 | B11 | 1.72 |
| B4 | 0.89 | 0.214 0.179 0.821 | 0.65 | O10 | 0.73 |
| B6 | 0.89 | 0.036 0.750 0.625 | 0.72 | O2 | 0.72 |
| O4 | 0.89 | 0.036 0.482 0.143 | 0.59 | B7 | 1.64 |
| B2 | 0.89 | 0.964 0.357 0.107 | 0.71 | O4 | 0.73 |
| O14 | 0.89 | 0.286 0.964 0.804 | 0.65 | B4 | 1.70 |
| O13 | 0.89 | 0.250 0.804 0.036 | 0.56 | B5 | 1.74 |
| B12 | 0.89 | 0.786 0.357 0.411 | 0.65 | O3 | 0.73 |
| O5 | 0.89 | 0.250 0.946 0.357 | 0.65 | B8 | 0.72 |
| B10 | 0.89 | 0.750 0.589 0.964 | 0.67 | O1 | 0.70 |
| O18 | 0.89 | 0.821 0.232 0.054 | 0.72 | B2 | 0.75 |
| B8 | 0.89 | 0.321 0.089 0.393 | 0.67 | O11 | 0.68 |
| O2 | 0.89 | 0.214 0.643 0.589 | 0.63 | B11 | 0.75 |
| O19 | 0.88 | 0.571 0.554 0.036 | 0.66 | B10 | 0.76 |
| O10 | 0.88 | 0.286 0.321 0.911 | 0.65 | B7 | 0.74 |
| O21 | 0.88 | 0.643 0.000 0.536 | 0.67 | B9 | 0.70 |
| O20 | 0.88 | 0.607 0.464 0.464 | 0.68 | B12 | 0.70 |
| Mn | 0.73 | 0.964 0.964 0.018 | 0.45 | O13 | 1.66 |
| Ag1 | 0.63 | 0.321 0.696 0.321 | 0.53 | O5 | 1.89 |
| Ag2 | 0.63 | 0.679 0.393 0.714 | 0.55 | O1 | 1.77 |

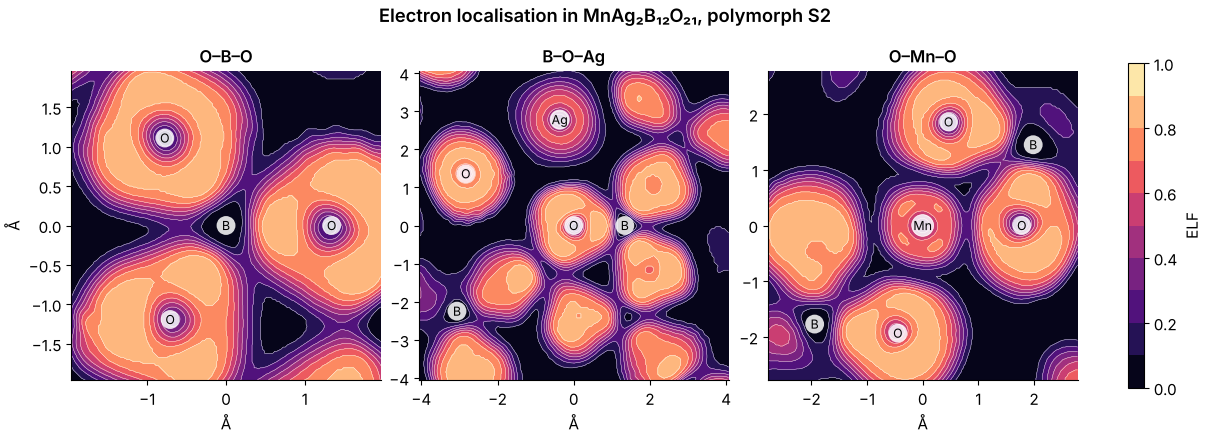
The electron localisation function of the valence electrons in planes through O–B–O, B–O–Ag and O–Mn–O. Atoms within 0.35 Å of a plane are labelled, and values inside their cores mean nothing. Any specks or ragged edges where the density is low are numerical noise.

VASP averages an electron's electrostatic energy in the smooth density over a small sphere round each nucleus. Between atoms of one element, a lower energy tends to bind the core electrons more tightly. It isn't a core level, which also feels exchange and correlation, and the true shape of the atom's own shells inside its sphere. So calculated core levels can split by more or less. These are VASP's values in eV, with the atoms in order of atomic number.

```
 average (electrostatic) potential at core
       1 -30.8279       2 -30.7139       3 -30.8885       4 -31.6642       5 -30.8034
       6 -31.1688       7 -31.2814       8 -31.0903       9 -31.4395      10 -30.9010
      11 -30.9753      12 -30.9058      13-121.1419      14-121.2736      15-120.9593
      16-120.8722      17-121.1501      18-121.8179      19-120.8054      20-120.8556
      21-120.9005      22-121.8206      23-120.9211      24-121.2657      25-121.1421
      26-121.9719      27-121.5453      28-121.3895      29-121.6052      30-120.5704
      31-121.5247      32-121.4325      33-121.7850      34 -98.1529      35 -93.5815
      36 -93.5562
```

| Site | Energy at the core (eV) | Below the element's mean (eV) | Madelung potential of the Bader charges (V) | Of the nominal charges (V) |
| --- | --- | --- | --- | --- |
| Mn | -98.153 | 0.00 | -19.10 | -29.08 |
| Ag1 | -93.582 | +0.01 | -10.32 | -17.17 |
| Ag2 | -93.556 | -0.01 | -10.45 | -17.21 |
| B1 | -30.828 | -0.23 | -33.50 | -43.70 |
| B2 | -30.714 | -0.34 | -32.23 | -45.27 |
| B3 | -30.889 | -0.17 | -32.37 | -44.14 |
| B4 | -31.664 | +0.61 | -32.34 | -41.70 |
| B5 | -30.803 | -0.25 | -32.99 | -43.83 |
| B6 | -31.169 | +0.11 | -32.89 | -42.99 |
| B7 | -31.281 | +0.23 | -34.87 | -42.35 |
| B8 | -31.090 | +0.04 | -34.66 | -42.01 |
| B9 | -31.439 | +0.38 | -34.05 | -40.54 |
| B10 | -30.901 | -0.15 | -35.33 | -42.58 |
| B11 | -30.975 | -0.08 | -35.15 | -41.87 |
| B12 | -30.906 | -0.15 | -34.81 | -42.08 |
| O1 | -121.142 | -0.13 | +25.32 | +33.34 |
| O2 | -121.274 | 0.00 | +25.72 | +34.02 |
| O3 | -120.959 | -0.31 | +25.77 | +33.09 |
| O4 | -120.872 | -0.40 | +26.13 | +32.35 |
| O5 | -121.150 | -0.12 | +25.75 | +33.46 |
| O6 | -121.818 | +0.54 | +27.29 | +35.62 |
| O7 | -120.805 | -0.47 | +25.57 | +32.30 |
| O8 | -120.856 | -0.42 | +25.37 | +32.64 |
| O9 | -120.900 | -0.37 | +25.74 | +31.91 |
| O10 | -121.821 | +0.55 | +27.05 | +33.88 |
| O11 | -120.921 | -0.35 | +26.17 | +32.14 |
| O12 | -121.266 | -0.01 | +26.18 | +33.36 |
| O13 | -121.142 | -0.13 | +25.02 | +27.99 |
| O14 | -121.972 | +0.70 | +26.28 | +29.34 |
| O15 | -121.545 | +0.27 | +23.95 | +26.42 |
| O16 | -121.389 | +0.12 | +24.30 | +27.60 |
| O17 | -121.605 | +0.33 | +24.14 | +27.17 |
| O18 | -120.570 | -0.70 | +19.02 | +21.31 |
| O19 | -121.525 | +0.25 | +25.80 | +34.34 |
| O20 | -121.433 | +0.16 | +26.08 | +35.08 |
| O21 | -121.785 | +0.51 | +26.73 | +35.71 |

The Madelung potentials are Ewald sums over point charges at the other nuclei. A higher one binds electrons more tightly, but it leaves out the atom's own charge and the shapes of its neighbours, so it need not follow small shifts. Their energy, E = ½ Σ qV, is -25.91 eV per atom with the Bader charges and -41.56 with the nominal ones.

## Thermal expansion and heat capacity of polymorph S2

The phonons here are calculated in the learned interatomic potential that was used for the structure search.

A harmonic crystal doesn't expand. A real one does because its frequencies change with strain, so that straining it can lower the phonons' free energy at the cost of some elastic energy. Two routes are taken. The first expands to first order about the static structure, which gives every direction. The second finds the least of the free energy over several volumes, which also gives the bulk modulus against temperature, but it keeps the static shape of the cell at each volume. Neither includes the change of frequency that the phonons' own amplitudes bring.

### Polymorph S2

The structure (P1, 36 atoms) was taken from DFT and relaxed again in the learned potential, since phonons need a structure at rest in the forces that are used. Its volume went from 9.852 to 9.917 Å³ per atom, a change of 0.7%, and the furthest that an atom moved within the cell was 0.079 Å. The conventional cell is then a = 4.680, b = 9.295 and c = 9.424 Å, with α = 60.6°, β = 90.0° and γ = 89.3°.

The force constants come from moving each of the 36 atoms of the primitive cell by ±0.02 Å along three axes, in a supercell of 3564 atoms whose shortest repeat is 34.4 Å. On a mesh of 12×6×6 wave vectors, which avoids Γ, the frequencies reach 45.80 THz and average 19.41 THz. The lowest is 0.30 THz, so none is imaginary.

The mesh's modes are spread as follows, per atom of the crystal. Each mode is divided among the elements by their shares of its kinetic energy.

| Frequency (THz) | All | B | O | Mn | Ag |
| --- | --- | --- | --- | --- | --- |
| 0.00 to 1.53 | 0.0652 | 0.0033 | 0.0097 | 0.0010 | 0.0511 |
| 1.53 to 3.05 | 0.1474 | 0.0165 | 0.0610 | 0.0073 | 0.0626 |
| 3.05 to 4.58 | 0.1858 | 0.0223 | 0.1072 | 0.0125 | 0.0438 |
| 4.58 to 6.11 | 0.1547 | 0.0204 | 0.1223 | 0.0056 | 0.0064 |
| 6.11 to 7.63 | 0.1138 | 0.0145 | 0.0934 | 0.0051 | 0.0008 |
| 7.63 to 9.16 | 0.1352 | 0.0195 | 0.1051 | 0.0097 | 0.0008 |
| 9.16 to 10.69 | 0.1813 | 0.0219 | 0.1427 | 0.0161 | 0.0007 |
| 10.69 to 12.21 | 0.1116 | 0.0136 | 0.0909 | 0.0069 | 0.0002 |
| 12.21 to 13.74 | 0.0716 | 0.0109 | 0.0554 | 0.0053 | 0.0000 |
| 13.74 to 15.27 | 0.0842 | 0.0188 | 0.0617 | 0.0037 | 0.0000 |
| 15.27 to 16.79 | 0.1260 | 0.0330 | 0.0896 | 0.0034 | 0.0000 |
| 16.79 to 18.32 | 0.1093 | 0.0433 | 0.0654 | 0.0006 | 0.0000 |
| 18.32 to 19.85 | 0.1965 | 0.1087 | 0.0872 | 0.0006 | 0.0000 |
| 19.85 to 21.37 | 0.1543 | 0.0552 | 0.0980 | 0.0011 | 0.0000 |
| 21.37 to 22.90 | 0.1388 | 0.0311 | 0.1064 | 0.0013 | 0.0000 |
| 22.90 to 24.43 | 0.0644 | 0.0210 | 0.0427 | 0.0007 | 0.0000 |
| 24.43 to 25.95 | 0.0849 | 0.0284 | 0.0557 | 0.0008 | 0.0000 |
| 25.95 to 27.48 | 0.0968 | 0.0387 | 0.0576 | 0.0005 | 0.0000 |
| 27.48 to 29.01 | 0.0280 | 0.0079 | 0.0201 | 0.0001 | 0.0000 |
| 29.01 to 30.53 | 0.0873 | 0.0493 | 0.0377 | 0.0004 | 0.0000 |
| 30.53 to 32.06 | 0.0602 | 0.0344 | 0.0256 | 0.0002 | 0.0000 |
| 32.06 to 33.59 | 0.0746 | 0.0461 | 0.0282 | 0.0003 | 0.0000 |
| 33.59 to 35.11 | 0.0634 | 0.0374 | 0.0260 | 0.0001 | 0.0000 |
| 35.11 to 36.64 | 0.0674 | 0.0417 | 0.0256 | 0.0000 | 0.0000 |
| 36.64 to 38.17 | 0.0082 | 0.0055 | 0.0027 | 0.0000 | 0.0000 |
| 38.17 to 39.69 | 0.0556 | 0.0384 | 0.0172 | 0.0000 | 0.0000 |
| 39.69 to 41.22 | 0.0716 | 0.0521 | 0.0195 | 0.0000 | 0.0000 |
| 41.22 to 42.75 | 0.0909 | 0.0600 | 0.0309 | 0.0000 | 0.0000 |
| 42.75 to 44.27 | 0.1083 | 0.0674 | 0.0409 | 0.0000 | 0.0000 |
| 44.27 to 45.80 | 0.0625 | 0.0388 | 0.0237 | 0.0000 | 0.0000 |

#### Heat capacity and entropy

With x = hν/kT, a mode adds k·x²eˣ/(eˣ − 1)² to the heat capacity, k[x/(eˣ − 1) − ln(1 − e⁻ˣ)] to the entropy, and hν/2 + kT ln(1 − e⁻ˣ) to the free energy. These are averaged over the mesh, and given per atom. The mean square frequency is 539.21 THz², which corresponds to a Debye temperature of (h/k)·√(5⟨ν²⟩/3) = 1439 K.

| T (K) | Free energy (meV) | Energy (meV) | Entropy (k) | Cv (k) | Cv (J/(g K)) |
| --- | --- | --- | --- | --- | --- |
| 0 | 120.41 | 120.41 | 0.0000 | 0.0000 | 0.0000 |
| 30 | 120.37 | 120.51 | 0.0555 | 0.1204 | 0.0490 |
| 40 | 120.30 | 120.65 | 0.0999 | 0.1919 | 0.0780 |
| 50 | 120.20 | 120.84 | 0.1504 | 0.2635 | 0.1071 |
| 75 | 119.72 | 121.60 | 0.2898 | 0.4331 | 0.1761 |
| 100 | 118.94 | 122.70 | 0.4362 | 0.5902 | 0.2399 |
| 125 | 117.84 | 124.13 | 0.5839 | 0.7383 | 0.3001 |
| 150 | 116.43 | 125.88 | 0.7312 | 0.8801 | 0.3578 |
| 200 | 112.65 | 130.25 | 1.0214 | 1.1468 | 0.4662 |
| 250 | 107.64 | 135.72 | 1.3037 | 1.3877 | 0.5641 |
| 300 | 101.43 | 142.17 | 1.5760 | 1.6003 | 0.6505 |
| 350 | 94.07 | 149.47 | 1.8369 | 1.7848 | 0.7255 |
| 400 | 85.62 | 157.51 | 2.0858 | 1.9432 | 0.7899 |
| 450 | 76.11 | 166.18 | 2.3227 | 2.0783 | 0.8448 |
| 500 | 65.62 | 175.39 | 2.5478 | 2.1930 | 0.8914 |
| 600 | 41.84 | 195.11 | 2.9644 | 2.3730 | 0.9646 |
| 700 | 14.64 | 216.15 | 3.3405 | 2.5036 | 1.0176 |
| 800 | −15.64 | 238.16 | 3.6814 | 2.5997 | 1.0567 |
| 900 | −48.72 | 260.88 | 3.9920 | 2.6717 | 1.0860 |
| 1000 | −84.36 | 284.15 | 4.2764 | 2.7266 | 1.1083 |

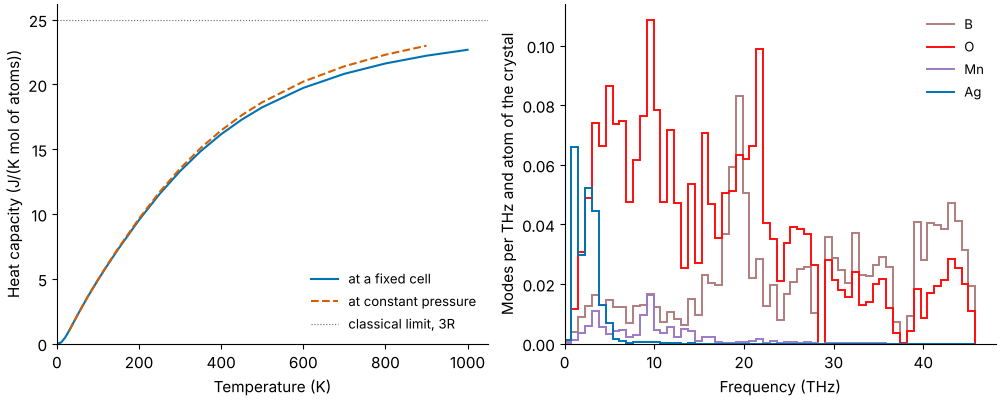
The lattice's heat capacity in S2 (left), and the density of the phonons from which it comes, divided among the elements by their shares of each mode's kinetic energy (right). The curve at constant pressure ends before the strain from warming passes 1.7% in the mean or 3% in one direction.

#### Stiffness

The cell was strained by ±0.6% in each of the six Voigt directions, with shears as engineering strains, and its atoms were relaxed each time. x, y and z are the Cartesian axes in which the conventional cell's unit vectors are a = (−1.000, 0.000, 0.000), b = (−0.013, 1.000, 0.000), c = (0.001, 0.492, −0.871). Stresses are in GPa, and positive in tension.

| Strain | xx | yy | zz | yz | xz | xy | Energy (meV/atom) | Largest shift (Å) |
| --- | --- | --- | --- | --- | --- | --- | --- | --- |
| +xx | 0.525 | 0.280 | 0.342 | 0.020 | −0.015 | −0.097 | 0.103 | 0.040 |
| −xx | −0.535 | −0.286 | −0.356 | −0.014 | 0.016 | 0.101 | 0.099 | 0.039 |
| +yy | 0.277 | 0.712 | 0.249 | −0.003 | 0.124 | −0.056 | 0.139 | 0.047 |
| −yy | −0.286 | −0.760 | −0.270 | 0.016 | −0.132 | 0.060 | 0.140 | 0.043 |
| +zz | 0.340 | 0.250 | 0.769 | 0.035 | −0.153 | −0.081 | 0.149 | 0.030 |
| −zz | −0.357 | −0.268 | −0.798 | −0.032 | 0.156 | 0.076 | 0.152 | 0.029 |
| +yz | 0.016 | −0.013 | 0.030 | 0.249 | −0.029 | 0.127 | 0.052 | 0.018 |
| −yz | −0.019 | 0.006 | −0.036 | −0.248 | 0.029 | −0.133 | 0.051 | 0.019 |
| +xz | −0.014 | 0.125 | −0.154 | −0.028 | 0.392 | −0.011 | 0.078 | 0.019 |
| −xz | 0.016 | −0.131 | 0.155 | 0.030 | −0.387 | 0.011 | 0.077 | 0.019 |
| +xy | −0.097 | −0.057 | −0.081 | 0.132 | −0.013 | 0.382 | 0.076 | 0.019 |
| −xy | 0.101 | 0.059 | 0.076 | −0.128 | 0.010 | −0.382 | 0.076 | 0.019 |

Each column of the stiffness is the difference between two such stresses over 0.012. So C₁₁ = (0.525 − (−0.535))/0.012 = 88.3 GPa. Making the matrix symmetric and giving it the relaxed structure's symmetry changes no entry by more than 0.1 GPa.

| C (GPa) | xx | yy | zz | yz | xz | xy |
| --- | --- | --- | --- | --- | --- | --- |
| xx | 88.3 | 47.1 | 58.1 | 2.9 | −2.5 | −16.5 |
| yy | 47.1 | 122.7 | 43.2 | −1.6 | 21.3 | −9.7 |
| zz | 58.1 | 43.2 | 130.5 | 5.6 | −25.7 | −13.1 |
| yz | 2.9 | −1.6 | 5.6 | 41.4 | −4.8 | 21.7 |
| xz | −2.5 | 21.3 | −25.7 | −4.8 | 64.9 | −1.8 |
| xy | −16.5 | −9.7 | −13.1 | 21.7 | −1.8 | 63.6 |

Its least eigenvalue is 25.7 GPa, so it resists every strain. Its inverse is the compliance S, and one over the sum of S's upper left nine entries is the static bulk modulus under even pressure, 64.9 GPa.

#### Grüneisen parameters

The force constants were calculated again in each of the twelve strained cells. A mode with eigenvector e and angular frequency ω then has γᵢ = −⟨e|∂D/∂εᵢ|e⟩/(2ω²) = −∂ln ω/∂εᵢ, where D is the dynamical matrix, and its volume parameter is the mean of γ along x, y and z. The optical modes at Γ are these. Modes within 0.005 THz share their mean. No separate long-range electric term is added to the phonons, so the splitting of longitudinal from transverse optical modes is missing at Γ and rough near it.

| Mode | THz | Mostly | γ xx | γ yy | γ zz | γ volume |
| --- | --- | --- | --- | --- | --- | --- |
| 4 | 1.04 | Ag 93% | 3.64 | 7.19 | 9.66 | 6.83 |
| 5 | 1.47 | Ag 64% | −0.23 | 5.93 | 3.06 | 2.92 |
| 6 | 1.91 | O 61% | −0.67 | −0.15 | 1.46 | 0.21 |
| 7 | 2.10 | O 65% | 1.11 | 1.20 | 2.89 | 1.73 |
| 8 | 2.75 | Ag 61% | −0.54 | 2.37 | −0.14 | 0.56 |
| 9 | 2.90 | O 46% | −0.10 | 1.55 | 1.67 | 1.04 |
| 10 | 3.12 | Ag 72% | 0.59 | 0.79 | 1.69 | 1.02 |
| 11 | 3.66 | O 52% | 0.86 | 2.54 | 1.44 | 1.62 |
| 12 | 3.75 | O 51% | 2.42 | 3.30 | 3.45 | 3.06 |
| 13 | 3.96 | O 76% | 1.88 | 2.87 | 4.17 | 2.98 |
| 14 | 4.08 | O 60% | 0.89 | 2.47 | 2.92 | 2.09 |
| 15 | 4.57 | O 65% | 1.26 | 3.80 | 2.41 | 2.49 |
| 16 | 4.74 | O 79% | −0.01 | 1.53 | 1.41 | 0.98 |
| 17 | 5.05 | O 74% | 0.22 | 2.15 | 0.56 | 0.98 |
| 18 | 5.37 | O 87% | 0.85 | 0.83 | 1.78 | 1.15 |
| 19 | 5.53 | O 78% | 1.30 | 1.67 | 1.89 | 1.62 |
| 20 | 5.93 | O 77% | 1.57 | 1.91 | 1.95 | 1.81 |
| 21 | 6.36 | O 80% | 0.61 | 1.47 | 1.64 | 1.24 |
| 22 | 6.78 | O 84% | 1.33 | 1.33 | 1.46 | 1.37 |
| 23 | 6.87 | O 84% | 0.69 | 1.08 | 0.72 | 0.83 |
| 24 | 7.63 | O 81% | 0.92 | 1.49 | 0.78 | 1.06 |
| 25 | 7.75 | O 77% | 0.11 | 0.34 | 0.48 | 0.31 |
| 26 | 7.90 | O 80% | 0.99 | 1.03 | 1.20 | 1.07 |
| 27 | 8.79 | O 70% | 0.47 | 0.65 | 0.73 | 0.62 |
| 28 | 9.00 | O 85% | 0.10 | 0.61 | 0.01 | 0.24 |
| 29 | 9.19 | O 69% | 0.46 | 0.42 | 0.24 | 0.37 |
| 30 | 9.32 | O 79% | 0.55 | 0.15 | 0.67 | 0.46 |
| 31 | 9.61 | O 75% | 0.53 | 0.61 | 0.36 | 0.50 |
| 32 | 9.65 | O 82% | 0.87 | 0.92 | 1.18 | 0.99 |
| 33 | 10.13 | O 75% | 0.44 | 0.72 | 0.44 | 0.53 |
| 34 | 10.17 | O 87% | 1.13 | 1.04 | 0.87 | 1.01 |
| 35 | 10.56 | O 83% | 0.94 | 1.09 | 0.88 | 0.97 |
| 36 | 10.70 | O 84% | 0.97 | 0.80 | 1.02 | 0.93 |
| 37 | 11.38 | O 80% | 0.45 | 0.68 | 0.38 | 0.51 |
| 38 | 11.60 | O 79% | 0.92 | 0.95 | 1.10 | 0.99 |
| 39 | 11.61 | O 73% | 1.50 | 1.14 | 1.08 | 1.24 |
| 40 | 12.14 | O 78% | 0.72 | 0.67 | 0.70 | 0.70 |
| 41 | 12.91 | O 86% | 0.55 | 0.87 | 0.66 | 0.70 |
| 42 | 13.11 | O 70% | 0.92 | 0.69 | 0.90 | 0.84 |
| 43 | 13.89 | O 80% | 0.64 | 0.55 | 0.67 | 0.62 |
| 44 | 14.30 | O 73% | 0.46 | 0.38 | 0.35 | 0.40 |
| 45 | 15.09 | O 72% | 0.47 | 0.59 | 0.22 | 0.43 |
| 46 | 15.29 | O 74% | 0.28 | 0.21 | 0.22 | 0.24 |
| 47 | 15.50 | O 77% | 0.32 | 0.20 | 0.27 | 0.26 |
| 48 | 15.87 | O 70% | 0.30 | 0.30 | 0.20 | 0.27 |
| 49 | 16.75 | O 69% | 0.29 | 0.23 | 0.43 | 0.32 |
| 50 | 16.83 | O 63% | 0.15 | 0.18 | 0.09 | 0.14 |
| 51 | 17.50 | O 63% | 0.26 | 0.26 | 0.07 | 0.20 |
| 52 | 18.08 | O 55% | 0.00 | −0.06 | 0.09 | 0.01 |
| 53 | 18.19 | O 57% | 0.28 | 0.25 | 0.22 | 0.25 |
| 54 | 18.49 | O 59% | 0.13 | 0.16 | 0.13 | 0.14 |
| 55 | 18.62 | O 55% | 0.09 | 0.06 | 0.04 | 0.06 |
| 56 | 18.91 | B 66% | −0.14 | −0.12 | −0.13 | −0.13 |
| 57 | 19.03 | B 61% | −0.20 | −0.27 | −0.15 | −0.21 |
| 58 | 19.28 | B 51% | −0.08 | 0.00 | −0.06 | −0.05 |
| 59 | 19.48 | O 57% | 0.45 | 0.35 | 0.34 | 0.38 |
| 60 | 19.63 | O 60% | 0.13 | 0.09 | −0.10 | 0.04 |
| 61 | 19.96 | O 54% | 0.16 | 0.17 | 0.11 | 0.15 |
| 62 | 20.01 | B 69% | −0.21 | −0.23 | −0.20 | −0.21 |
| 63 | 20.12 | B 68% | −0.08 | −0.14 | −0.34 | −0.19 |
| 64 | 20.47 | O 66% | 0.15 | 0.30 | 0.18 | 0.21 |
| 65 | 20.77 | O 69% | 0.26 | 0.36 | 0.02 | 0.21 |
| 66 | 20.99 | O 80% | 0.24 | 0.37 | 0.25 | 0.29 |
| 67 | 21.28 | O 72% | 0.21 | 0.35 | 0.22 | 0.26 |
| 68 | 21.64 | O 84% | 0.21 | 0.34 | 0.39 | 0.31 |
| 69 | 21.73 | O 79% | 0.35 | 0.44 | 0.14 | 0.31 |
| 70 | 22.04 | O 75% | 0.31 | 0.45 | 0.38 | 0.38 |
| 71 | 22.11 | O 82% | 0.38 | 0.32 | 0.36 | 0.35 |
| 72 | 22.71 | O 76% | 0.36 | 0.38 | 0.46 | 0.40 |
| 73 | 23.26 | O 55% | 0.31 | 0.65 | 0.27 | 0.41 |
| 74 | 24.60 | O 70% | 0.23 | 0.72 | 0.29 | 0.41 |
| 75 | 25.14 | O 65% | 0.09 | 0.21 | 0.06 | 0.12 |
| 76 | 25.59 | O 68% | 0.06 | 0.32 | 0.09 | 0.16 |
| 77 | 25.97 | O 56% | 0.15 | 0.29 | 0.19 | 0.21 |
| 78 | 26.54 | B 62% | 0.16 | 0.41 | 0.32 | 0.30 |
| 79 | 26.72 | O 74% | 0.18 | 0.30 | 0.28 | 0.25 |
| 80 | 27.46 | O 72% | 0.10 | 0.08 | 0.55 | 0.24 |
| 81 | 27.86 | O 73% | 0.31 | 0.35 | 0.27 | 0.31 |
| 82 | 29.26 | O 53% | 0.18 | 0.27 | 0.28 | 0.24 |
| 83 | 29.54 | B 60% | 0.37 | 0.26 | 0.52 | 0.38 |
| 84 | 30.11 | B 55% | 0.43 | 0.39 | 0.39 | 0.40 |
| 85 | 30.30 | B 60% | 0.44 | 0.43 | 0.66 | 0.51 |
| 86 | 30.81 | B 67% | 0.41 | 0.29 | 0.52 | 0.41 |
| 87 | 32.29 | B 66% | 0.46 | 0.32 | 0.71 | 0.50 |
| 88 | 32.41 | B 63% | 0.36 | 0.32 | 0.53 | 0.40 |
| 89 | 33.50 | B 65% | 0.39 | 0.42 | 0.51 | 0.44 |
| 90 | 34.05 | B 64% | 0.41 | 0.35 | 0.29 | 0.35 |
| 91 | 34.66 | O 58% | 0.35 | 0.15 | 0.39 | 0.30 |
| 92 | 35.15 | O 57% | 0.32 | 0.25 | 0.17 | 0.25 |
| 93 | 35.42 | B 64% | 0.40 | 0.47 | 0.32 | 0.40 |
| 94 | 36.20 | B 79% | 0.47 | 0.31 | 0.65 | 0.48 |
| 95 | 38.84 | B 68% | 0.39 | 0.41 | 0.21 | 0.34 |
| 96 | 39.20 | B 66% | 0.26 | 0.24 | 0.17 | 0.22 |
| 97 | 39.79 | B 82% | 0.28 | 0.48 | 0.19 | 0.32 |
| 98 | 40.45 | B 71% | 0.27 | 0.22 | 0.16 | 0.22 |
| 99 | 40.97 | B 66% | 0.25 | 0.15 | 0.23 | 0.21 |
| 100 | 41.25 | B 69% | 0.34 | 0.14 | 0.39 | 0.29 |
| 101 | 41.79 | B 64% | 0.28 | −0.02 | 0.32 | 0.19 |
| 102 | 42.36 | B 63% | 0.24 | 0.28 | 0.14 | 0.22 |
| 103 | 43.17 | B 58% | 0.41 | 0.38 | 0.11 | 0.30 |
| 104 | 43.37 | B 57% | 0.35 | 0.17 | 0.38 | 0.30 |
| 105 | 43.55 | B 67% | 0.36 | 0.10 | 0.49 | 0.32 |
| 106 | 43.80 | B 60% | 0.41 | 0.19 | 0.39 | 0.33 |
| 107 | 44.46 | B 64% | 0.42 | 0.15 | 0.35 | 0.31 |
| 108 | 45.14 | B 67% | 0.37 | 0.32 | 0.15 | 0.28 |

Over the whole mesh, with the branches numbered by frequency at each wave vector:

| Branch | Range (THz) | Mean γ | Its standard deviation | Heat capacity at 300 K (k) | Mostly |
| --- | --- | --- | --- | --- | --- |
| 1 | 0.30 to 1.27 | 4.31 | 1.55 | 0.997 | Ag 84% |
| 2 | 0.44 to 1.62 | 1.42 | 1.61 | 0.997 | Ag 82% |
| 3 | 0.69 to 2.28 | 1.32 | 0.93 | 0.994 | Ag 52% |
| 4 | 1.06 to 2.52 | 1.61 | 0.84 | 0.991 | Ag 42% |
| 5 | 1.54 to 2.78 | 1.22 | 0.59 | 0.989 | O 42% |
| 6 | 1.95 to 2.93 | 1.13 | 0.57 | 0.986 | O 44% |
| 7 | 2.14 to 3.15 | 1.21 | 0.53 | 0.984 | Ag 43% |
| 8 | 2.71 to 3.30 | 1.30 | 0.52 | 0.981 | O 43% |
| 9 | 2.90 to 3.51 | 1.37 | 0.44 | 0.978 | O 48% |
| 10 | 3.11 to 3.73 | 1.64 | 0.42 | 0.976 | O 49% |
| 11 | 3.36 to 3.87 | 1.63 | 0.40 | 0.973 | O 56% |
| 12 | 3.56 to 4.02 | 1.63 | 0.43 | 0.970 | O 59% |
| 13 | 3.74 to 4.25 | 1.94 | 0.43 | 0.967 | O 65% |
| 14 | 4.01 to 4.66 | 1.82 | 0.43 | 0.961 | O 71% |
| 15 | 4.34 to 4.87 | 1.75 | 0.36 | 0.955 | O 73% |
| 16 | 4.56 to 5.09 | 1.71 | 0.48 | 0.952 | O 76% |
| 17 | 4.83 to 5.31 | 1.77 | 0.43 | 0.946 | O 79% |
| 18 | 5.13 to 5.67 | 1.72 | 0.31 | 0.941 | O 81% |
| 19 | 5.38 to 5.95 | 1.67 | 0.37 | 0.934 | O 81% |
| 20 | 5.66 to 6.27 | 1.55 | 0.31 | 0.928 | O 80% |
| 21 | 6.09 to 6.60 | 1.28 | 0.25 | 0.918 | O 80% |
| 22 | 6.34 to 6.87 | 1.21 | 0.28 | 0.911 | O 81% |
| 23 | 6.66 to 7.09 | 0.99 | 0.22 | 0.905 | O 82% |
| 24 | 6.90 to 7.56 | 0.67 | 0.29 | 0.895 | O 84% |
| 25 | 7.61 to 8.11 | 0.81 | 0.25 | 0.878 | O 78% |
| 26 | 7.91 to 8.43 | 0.62 | 0.17 | 0.870 | O 80% |
| 27 | 8.26 to 8.81 | 0.51 | 0.16 | 0.858 | O 78% |
| 28 | 8.64 to 9.06 | 0.55 | 0.17 | 0.848 | O 78% |
| 29 | 8.93 to 9.28 | 0.59 | 0.12 | 0.841 | O 73% |
| 30 | 9.10 to 9.47 | 0.55 | 0.12 | 0.834 | O 77% |
| 31 | 9.39 to 9.62 | 0.62 | 0.14 | 0.828 | O 74% |
| 32 | 9.50 to 9.84 | 0.71 | 0.15 | 0.822 | O 75% |
| 33 | 9.66 to 10.12 | 0.84 | 0.11 | 0.816 | O 82% |
| 34 | 9.90 to 10.25 | 0.95 | 0.11 | 0.809 | O 81% |
| 35 | 10.07 to 10.54 | 0.89 | 0.15 | 0.800 | O 82% |
| 36 | 10.41 to 11.08 | 0.84 | 0.14 | 0.787 | O 83% |
| 37 | 11.03 to 11.40 | 0.78 | 0.15 | 0.769 | O 80% |
| 38 | 11.44 to 11.72 | 0.92 | 0.16 | 0.757 | O 83% |
| 39 | 11.63 to 12.17 | 0.92 | 0.09 | 0.745 | O 81% |
| 40 | 12.11 to 12.33 | 0.90 | 0.08 | 0.734 | O 80% |
| 41 | 12.51 to 12.91 | 0.63 | 0.06 | 0.716 | O 83% |
| 42 | 13.02 to 13.34 | 0.75 | 0.04 | 0.698 | O 70% |
| 43 | 13.84 to 14.15 | 0.60 | 0.05 | 0.670 | O 77% |
| 44 | 14.24 to 14.43 | 0.53 | 0.06 | 0.657 | O 70% |
| 45 | 15.07 to 15.21 | 0.45 | 0.04 | 0.627 | O 72% |
| 46 | 15.25 to 15.66 | 0.33 | 0.07 | 0.617 | O 75% |
| 47 | 15.49 to 15.94 | 0.27 | 0.04 | 0.606 | O 74% |
| 48 | 15.81 to 16.29 | 0.30 | 0.04 | 0.596 | O 71% |
| 49 | 16.40 to 16.77 | 0.16 | 0.07 | 0.576 | O 69% |
| 50 | 16.55 to 16.90 | 0.14 | 0.06 | 0.567 | O 63% |
| 51 | 16.82 to 17.70 | 0.21 | 0.05 | 0.551 | O 63% |
| 52 | 17.29 to 18.16 | 0.12 | 0.06 | 0.531 | O 62% |
| 53 | 17.84 to 18.29 | 0.18 | 0.06 | 0.520 | O 58% |
| 54 | 18.15 to 18.53 | 0.03 | 0.06 | 0.511 | O 51% |
| 55 | 18.33 to 18.71 | 0.10 | 0.05 | 0.505 | O 53% |
| 56 | 18.73 to 19.03 | −0.09 | 0.08 | 0.492 | B 57% |
| 57 | 18.97 to 19.16 | −0.14 | 0.09 | 0.485 | B 62% |
| 58 | 19.14 to 19.35 | −0.11 | 0.14 | 0.480 | B 59% |
| 59 | 19.26 to 19.58 | 0.01 | 0.09 | 0.474 | B 54% |
| 60 | 19.45 to 19.87 | 0.00 | 0.09 | 0.465 | B 54% |
| 61 | 19.57 to 20.03 | −0.08 | 0.10 | 0.460 | B 61% |
| 62 | 19.77 to 20.18 | 0.11 | 0.13 | 0.454 | B 52% |
| 63 | 20.02 to 20.46 | 0.19 | 0.09 | 0.446 | O 61% |
| 64 | 20.44 to 20.78 | 0.16 | 0.06 | 0.434 | O 68% |
| 65 | 20.59 to 21.05 | 0.22 | 0.08 | 0.427 | O 73% |
| 66 | 21.01 to 21.35 | 0.29 | 0.06 | 0.415 | O 77% |
| 67 | 21.30 to 21.59 | 0.23 | 0.06 | 0.406 | O 74% |
| 68 | 21.53 to 21.76 | 0.27 | 0.05 | 0.401 | O 76% |
| 69 | 21.73 to 21.97 | 0.34 | 0.04 | 0.395 | O 79% |
| 70 | 21.97 to 22.30 | 0.37 | 0.04 | 0.386 | O 81% |
| 71 | 22.16 to 22.97 | 0.32 | 0.06 | 0.374 | O 75% |
| 72 | 22.72 to 23.47 | 0.37 | 0.05 | 0.358 | O 65% |
| 73 | 23.21 to 24.02 | 0.31 | 0.05 | 0.343 | O 64% |
| 74 | 23.99 to 24.80 | 0.38 | 0.05 | 0.319 | O 72% |
| 75 | 24.62 to 25.34 | 0.27 | 0.10 | 0.305 | O 64% |
| 76 | 25.32 to 25.76 | 0.14 | 0.05 | 0.292 | O 65% |
| 77 | 25.74 to 26.21 | 0.20 | 0.03 | 0.280 | O 63% |
| 78 | 25.98 to 26.62 | 0.24 | 0.04 | 0.271 | O 62% |
| 79 | 26.54 to 26.99 | 0.31 | 0.04 | 0.260 | O 52% |
| 80 | 26.88 to 27.54 | 0.29 | 0.02 | 0.251 | O 63% |
| 81 | 27.45 to 27.84 | 0.27 | 0.02 | 0.240 | O 72% |
| 82 | 29.14 to 29.61 | 0.33 | 0.04 | 0.204 | B 54% |
| 83 | 29.56 to 30.08 | 0.40 | 0.04 | 0.198 | B 57% |
| 84 | 29.90 to 30.79 | 0.44 | 0.03 | 0.188 | B 58% |
| 85 | 30.16 to 31.50 | 0.37 | 0.04 | 0.179 | B 56% |
| 86 | 30.85 to 31.93 | 0.35 | 0.03 | 0.169 | B 58% |
| 87 | 31.73 to 32.41 | 0.40 | 0.07 | 0.157 | B 59% |
| 88 | 32.05 to 32.61 | 0.42 | 0.05 | 0.152 | B 61% |
| 89 | 32.99 to 33.61 | 0.46 | 0.03 | 0.139 | B 64% |
| 90 | 33.70 to 34.26 | 0.35 | 0.02 | 0.130 | B 62% |
| 91 | 34.32 to 34.94 | 0.33 | 0.03 | 0.122 | B 57% |
| 92 | 34.88 to 35.56 | 0.34 | 0.05 | 0.115 | B 54% |
| 93 | 35.45 to 36.16 | 0.38 | 0.04 | 0.108 | B 62% |
| 94 | 36.13 to 37.54 | 0.37 | 0.03 | 0.099 | B 69% |
| 95 | 38.79 to 39.30 | 0.33 | 0.02 | 0.076 | B 68% |
| 96 | 39.20 to 39.67 | 0.25 | 0.02 | 0.073 | B 70% |
| 97 | 39.78 to 40.41 | 0.30 | 0.02 | 0.068 | B 77% |
| 98 | 40.47 to 41.10 | 0.23 | 0.02 | 0.063 | B 71% |
| 99 | 40.85 to 41.47 | 0.23 | 0.03 | 0.060 | B 69% |
| 100 | 41.26 to 41.82 | 0.23 | 0.03 | 0.058 | B 67% |
| 101 | 41.81 to 42.36 | 0.25 | 0.03 | 0.054 | B 66% |
| 102 | 42.30 to 42.94 | 0.29 | 0.03 | 0.051 | B 63% |
| 103 | 42.68 to 43.33 | 0.28 | 0.02 | 0.048 | B 63% |
| 104 | 43.12 to 43.59 | 0.28 | 0.03 | 0.047 | B 62% |
| 105 | 43.45 to 44.03 | 0.28 | 0.03 | 0.045 | B 63% |
| 106 | 43.82 to 44.57 | 0.29 | 0.06 | 0.043 | B 61% |
| 107 | 44.22 to 45.01 | 0.36 | 0.04 | 0.041 | B 61% |
| 108 | 44.93 to 45.80 | 0.34 | 0.02 | 0.038 | B 63% |

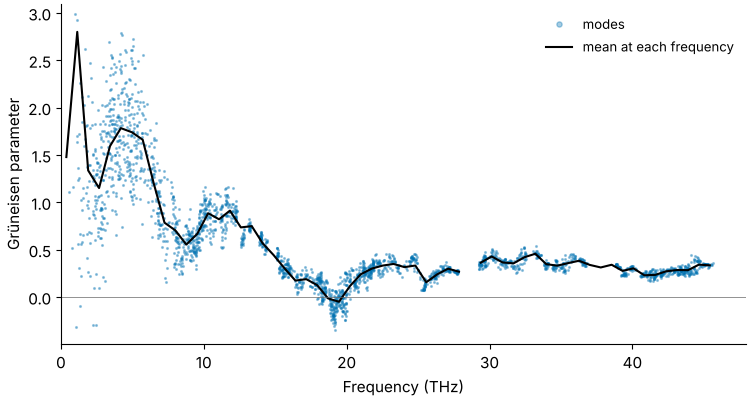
The volume Grüneisen parameters of 2,500 modes of S2 picked at random from the mesh, of which 23 lie outside the plot. A positive one softens as the crystal swells. Modes with a negative one hold 4.6% of the heat capacity at 300 K.

#### Expansion to first order

Warming at a fixed cell builds up a thermal pressure, positive in compression, whose slope with temperature is Σ c·γᵢ/V over the modes, where c is a mode's heat capacity. Letting the cell yield turns that into α = S·Σ c·γ/V. At 300 K, Cv = 1.6003 k per atom and V = 9.917 Å³ per atom, so Cv/V = 2.2280 MPa/K.

| Direction | γ, weighted by heat capacity | Thermal pressure's slope (MPa/K) | α (10⁻⁶/K) |
| --- | --- | --- | --- |
| xx | 0.668 | 1.488 | 7.39 |
| yy | 1.033 | 2.302 | 13.95 |
| zz | 0.999 | 2.226 | 12.68 |
| yz | −0.239 | −0.533 | −30.13 |
| xz | −0.078 | −0.173 | −3.36 |
| xy | 0.348 | 0.775 | 29.00 |

The first three add up to a volume coefficient of 34.0×10⁻⁶/K, and the shears are engineering strains. The tensor's principal values are −8.3, 8.3, 33.9×10⁻⁶/K. Zero-point motion alone swells the static cell by 1.07% in volume. The heat capacity at constant pressure adds T·V·α·C·α, which is 0.0238 k per atom at 300 K.

| T (K) | γ = αBV/Cv | α along a (10⁻⁶/K) | along b | along c | α volume | Volume over the static one (%) | Cp (J/(K mol of atoms)) |
| --- | --- | --- | --- | --- | --- | --- | --- |
| 30 | 2.335 | −0.44 | 2.93 | 7.67 | 6.04 | 1.081 | 1.003 |
| 40 | 2.135 | −0.01 | 4.10 | 10.26 | 8.80 | 1.088 | 1.599 |
| 50 | 2.019 | 0.52 | 5.16 | 12.48 | 11.42 | 1.098 | 2.196 |
| 75 | 1.818 | 1.78 | 7.26 | 16.66 | 16.90 | 1.134 | 3.618 |
| 100 | 1.656 | 2.87 | 8.78 | 19.41 | 20.98 | 1.182 | 4.939 |
| 125 | 1.518 | 3.80 | 9.91 | 21.27 | 24.07 | 1.238 | 6.187 |
| 150 | 1.400 | 4.59 | 10.78 | 22.58 | 26.45 | 1.301 | 7.386 |
| 200 | 1.213 | 5.81 | 12.03 | 24.24 | 29.88 | 1.443 | 9.644 |
| 250 | 1.082 | 6.71 | 12.91 | 25.24 | 32.25 | 1.598 | 11.691 |
| 300 | 0.990 | 7.39 | 13.56 | 25.90 | 34.02 | 1.764 | 13.504 |
| 350 | 0.924 | 7.94 | 14.07 | 26.38 | 35.42 | 1.938 | 15.084 |
| 400 | 0.876 | 8.40 | 14.46 | 26.73 | 36.55 | 2.118 | 16.448 |
| 450 | 0.840 | 8.79 | 14.78 | 27.00 | 37.47 | 2.303 | 17.619 |
| 500 | 0.812 | 9.11 | 15.03 | 27.21 | 38.24 | 2.493 | 18.621 |
| 600 | 0.774 | 9.62 | 15.41 | 27.50 | 39.41 | 2.881 | 20.214 |
| 700 | 0.749 | 10.00 | 15.66 | 27.70 | 40.24 | 3.280 | 21.396 |
| 800 | 0.732 | 10.28 | 15.84 | 27.83 | 40.84 | 3.685 | 22.291 |
| 900 | 0.720 | 10.48 | 15.97 | 27.93 | 41.29 | 4.096 | 22.985 |

Under 30 K the mesh is too coarse for the few modes that count. By 1000 K the strain from warming has passed 1.7% in the mean or 3% in one direction, and a theory of first order gives no value.

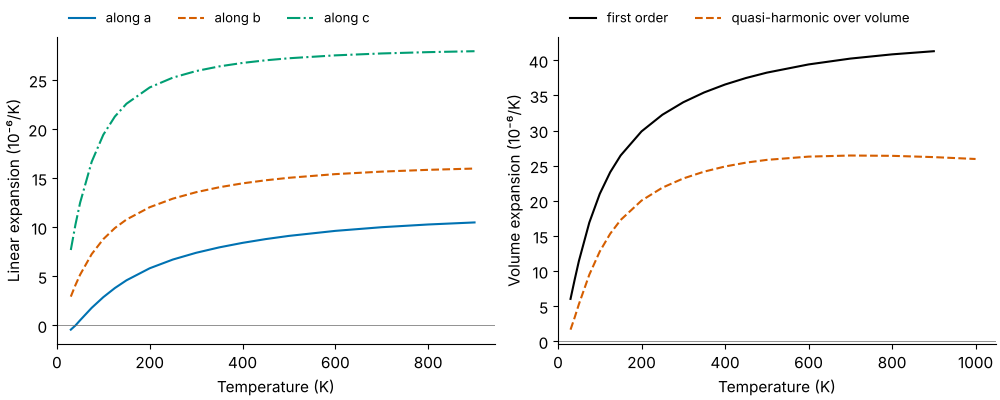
The coefficients of thermal expansion of S2, along the conventional cell's axes to first order (left) and of its volume (right). The first-order curves end before the strain from warming passes 1.7% in the mean or 3% in one direction. The quasi-harmonic curve ends where its least free energy leaves the volumes in the fit, or at 1,000 K.

#### The quasi-harmonic approximation over volume

At each of these volumes the cell's shape and the atoms were relaxed in the static potential, and the phonons were calculated again. Energies are in meV per atom, the static one being measured from the static minimum.

| Change (%) | Volume (Å³/atom) | Static energy | Static pressure (GPa) | Lowest mode (THz) | Mean (THz) | Phonons' free energy at 0 K | 300 K | 600 K | 900 K | In the fit |
| --- | --- | --- | --- | --- | --- | --- | --- | --- | --- | --- |
| −3.5 | 9.570 | 2.59 | 2.440 | 0.32 | 19.646 | 121.88 | 103.58 | 45.24 | −43.92 | yes |
| −2.0 | 9.718 | 0.83 | 1.357 | 0.31 | 19.545 | 121.25 | 102.64 | 43.74 | −46.04 | yes |
| −1.0 | 9.818 | 0.20 | 0.670 | 0.31 | 19.478 | 120.83 | 102.05 | 42.82 | −47.33 | yes |
| 0.0 | 9.917 | 0.00 | 0.000 | 0.30 | 19.410 | 120.41 | 101.43 | 41.84 | −48.72 | yes |
| 1.0 | 10.016 | 0.20 | −0.634 | 0.30 | 19.344 | 120.00 | 100.82 | 40.89 | −50.05 | yes |
| 2.0 | 10.115 | 0.78 | −1.253 | 0.29 | 19.278 | 119.59 | 100.23 | 39.95 | −51.36 | yes |
| 3.5 | 10.264 | 2.37 | −2.162 | 0.29 | 19.179 | 118.97 | 99.35 | 38.60 | −53.24 | yes |
| 5.0 | 10.413 | 4.79 | −3.061 | 0.29 | 19.078 | 118.35 | 98.48 | 37.30 | −55.04 | yes |
| 7.0 | 10.611 | 9.34 | −4.294 | 0.29 | 18.937 | 117.48 | 97.38 | 35.72 | −57.18 | yes |
| 9.5 | 10.859 | 17.29 | −6.035 | 0.32 | 18.739 | 116.25 | 95.94 | 33.80 | −59.72 | yes |

The static energy is fitted by a third-order Birch–Murnaghan curve, which gives the calculated pressures within 0.23 GPa, and the phonons' free energy by a parabola, which misses it at 300 K by at most 0.034 meV per atom. Their sum F is least at the equilibrium volume. There B = V·∂²F/∂V², α = (∂s/∂V)/B with s the entropy, and Cp = Cv + T·V·B·α².

| T (K) | Volume (Å³/atom) | B (GPa) | α volume (10⁻⁶/K) | The same to first order | Cp (J/(K mol of atoms)) |
| --- | --- | --- | --- | --- | --- |
| 0 | 10.0283 | 63.8 | 0.0 | 0.0 | 0.000 |
| 50 | 10.0290 | 63.8 | 5.3 | 11.4 | 2.238 |
| 75 | 10.0309 | 63.9 | 9.5 | 16.9 | 3.661 |
| 100 | 10.0338 | 64.0 | 12.8 | 21.0 | 4.973 |
| 125 | 10.0374 | 64.1 | 15.3 | 24.1 | 6.209 |
| 150 | 10.0412 | 64.3 | 17.3 | 26.5 | 7.393 |
| 200 | 10.0509 | 64.7 | 20.0 | 29.9 | 9.621 |
| 250 | 10.0612 | 65.2 | 21.9 | 32.2 | 11.638 |
| 300 | 10.0728 | 65.7 | 23.2 | 34.0 | 13.423 |
| 350 | 10.0847 | 66.2 | 24.2 | 35.4 | 14.975 |
| 400 | 10.0970 | 66.7 | 24.9 | 36.5 | 16.311 |
| 450 | 10.1095 | 67.1 | 25.4 | 37.5 | 17.452 |
| 500 | 10.1228 | 67.6 | 25.8 | 38.2 | 18.424 |
| 600 | 10.1492 | 68.6 | 26.3 | 39.4 | 19.956 |
| 700 | 10.1759 | 69.5 | 26.4 | 40.2 | 21.073 |
| 800 | 10.2027 | 70.4 | 26.4 | 40.8 | 21.902 |
| 900 | 10.2298 | 71.2 | 26.2 | 41.3 | 22.528 |
| 1000 | 10.2565 | 72.1 | 25.9 | none | 23.011 |

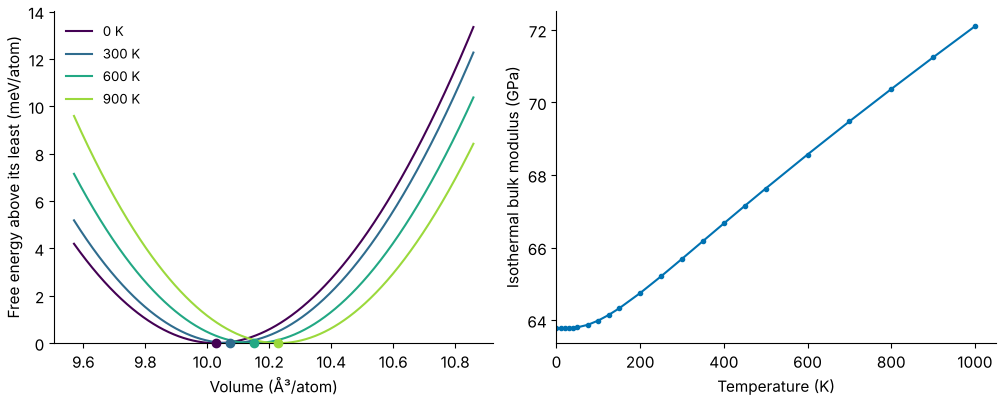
The fitted quasi-harmonic free energy of S2 against volume, each curve measured from its own lowest value, with a dot on each minimum that lies inside the range (left). The bulk modulus is the curvature at the minimum (right).

#### Error bars

The first-order calculation was repeated with a supercell of 1800 atoms, a mesh of 8×4×4 and strains of ±1.0%. Its lowest mode is 0.29 THz. At 300 K the two runs give the following.

| Run | α along a (10⁻⁶/K) | along b | along c | α volume | γ = αBV/Cv | Static B (GPa) | Cp (J/(K mol of atoms)) | Entropy (J/(K mol of atoms)) |
| --- | --- | --- | --- | --- | --- | --- | --- | --- |
| Main | 7.39 | 13.56 | 25.90 | 34.02 | 0.99 | 64.85 | 13.50 | 13.10 |
| Repeated | 2.63 | 13.86 | 24.12 | 30.23 | 0.88 | 65.06 | 13.47 | 13.11 |

The fit over volume was repeated without an outer volume.

| Fit | B (GPa) | α volume (10⁻⁶/K) |
| --- | --- | --- |
| All volumes | 65.69 | 23.18 |
| Without the smallest | 64.19 | 24.24 |
| Without the largest | 65.43 | 23.50 |

The potential was tested against r²SCAN+rVV10 (with parallel spins, and U = 1.60 eV on Mn, from the calculation of U) in a cell of 36 atoms of S2, at rest and with every atom moved at random by about 0.06 Å along each axis, one way and then the opposite way. The part of the forces that changes sign is harmonic, and the part that keeps its sign is anharmonic.

| Part | DFT's rms force (eV/Å) | The potential's over DFT's, by least squares | Rms miss |
| --- | --- | --- | --- |
| Harmonic | 2.3121 | 1.03 | 4% |
| Anharmonic | 0.6351 | 1.03 | 4% |

Scaling each set of constants to match DFT gives a further row. The expansion goes as the cubic constants over the square of the harmonic ones, γ as their plain ratio, B as the harmonic ones, and the entropy as −1.5R times their logarithm.

| Value | Source | Arithmetic | Change |
| --- | --- | --- | --- |
| Volume expansion, first order (10⁻⁶/K) | supercell, mesh and strain | 30.23 − 34.02 | −3.79 |
| Volume expansion, first order (10⁻⁶/K) | the two theories | 23.18 − 34.02 | −10.84 |
| Volume expansion, first order (10⁻⁶/K) | the potential against DFT | 34.02 × (1.03²/1.03 − 1) | 1.02 |
| Volume expansion, quasi-harmonic over volume (10⁻⁶/K) | the two theories | 34.02 − 23.18 | 10.84 |
| Volume expansion, quasi-harmonic over volume (10⁻⁶/K) | the fit's range | 24.24 − 23.18 | 1.06 |
| Volume expansion, quasi-harmonic over volume (10⁻⁶/K) | the potential against DFT | 23.18 × (1.03²/1.03 − 1) | 0.70 |
| Grüneisen parameter, αBV/Cv | supercell, mesh and strain | 0.88 − 0.99 | −0.11 |
| Grüneisen parameter, αBV/Cv | the two theories | −10.84 × 0.0291, which is BV/Cv in 10⁶ K | −0.32 |
| Grüneisen parameter, αBV/Cv | the potential against DFT | 0.99 × (1.03/1.03 − 1) | 0.00 |
| Cp (J/(K mol of atoms)) | supercell, mesh and strain | 13.47 − 13.50 | −0.03 |
| Cp (J/(K mol of atoms)) | the expansion's bar | 2 × 11.53/50.56 × 0.20, which is Cp − Cv; 50.56 is the sum of the principal expansions without their signs | 0.09 |
| Vibrational entropy (J/(K mol of atoms)) | supercell, mesh and strain | 13.11 − 13.10 | 0.01 |
| Vibrational entropy (J/(K mol of atoms)) | the potential against DFT | 1.5R × ln 1.03 | 0.37 |
| Static bulk modulus (GPa) | supercell, mesh and strain | 65.06 − 64.85 | 0.21 |
| Static bulk modulus (GPa) | the potential against DFT | 64.85 × (1/1.03 − 1) | −1.89 |
| Bulk modulus, quasi-harmonic over volume (GPa) | the fit's range | 64.19 − 65.69 | −1.50 |
| Bulk modulus, quasi-harmonic over volume (GPa) | the potential against DFT | 65.69 × (1/1.03 − 1) | −1.91 |

A value's bar is the root of the sum of the squares of its changes, and at least one in the last place that is printed.

### The polymorph's values

| At 300 K | Value | Error bar | The bar covers |
| --- | --- | --- | --- |
| Volume expansion, first order (10⁻⁶/K) | 34.0 | ±11.5 | supercell, mesh and strain; the two theories; the potential against DFT |
| Volume expansion, quasi-harmonic over volume (10⁻⁶/K) | 23.2 | ±10.9 | the two theories; the fit's range; the potential against DFT |
| Grüneisen parameter, αBV/Cv | 0.99 | ±0.34 | supercell, mesh and strain; the two theories; the potential against DFT |
| Cp (J/(K mol of atoms)) | 13.50 | ±0.09 | supercell, mesh and strain; the expansion's bar |
| Vibrational entropy (J/(K mol of atoms)) | 13.10 | ±0.37 | supercell, mesh and strain; the potential against DFT |
| Static bulk modulus (GPa) | 64.9 | ±1.9 | supercell, mesh and strain; the potential against DFT |
| Bulk modulus, quasi-harmonic over volume (GPa) | 65.7 | ±2.4 | the fit's range; the potential against DFT |
| Cp (J/(g K)) | 0.660 | ±0.005 | supercell, mesh and strain; the expansion's bar |
| Debye temperature of the hot limit, from the mean square frequency (K) | 1439 | not calculated | nothing |

The linear expansion of S2 at 300 K, to first order and in 10⁻⁶/K, is:

| Run | Along a | Along b | Along c | Least principal value | Middle | Greatest |
| --- | --- | --- | --- | --- | --- | --- |
| Main | 7.4 | 13.6 | 25.9 | −8.3 | 8.3 | 33.9 |
| Repeated with other settings | 2.6 | 13.9 | 24.1 | −6.8 | 7.1 | 29.9 |

As a test, six supercells were drawn from the harmonic phonons' own distribution of displacements, with zero-point motion. This is the rms force that the harmonic constants miss in them, as a share of the whole, at the first of 100, 300 and 600 K where it passes 40%. The test's supercell is smaller than the phonons', and has harmonic constants of its own. A large share need not shift an element's mean frequency much.

| T (K) | All atoms of S2 | B | O | Mn | Ag |
| --- | --- | --- | --- | --- | --- |
| 600 | 29% | 27% | 31% | 23% | 54% |

No bar covers anharmonicity beyond the quasi-harmonic level or the functional's error. The test against DFT enters only as overall ratios of the forces in a fixed cell, and strains nothing, so the potential's error can be far over these bars, most of all in the bulk modulus. Even at 100 K the two routes give 21.0 and 12.8 × 10⁻⁶/K for S2, so their difference may be partly numerical. The potential has no spins, so magnetic order, its heat capacity and its coupling to the lattice are left out. For Ag in S2 54% of the rms force isn't harmonic at 600 K, so that element's motion is rough from there. No separate long-range electric term is added to the phonons, so the splitting of longitudinal from transverse optical modes is missing at Γ and rough near it. Values above room temperature assume that the phase survives.

The quasi-harmonic bulk modulus rises on warming here, which is suspect. The scan over volume keeps the shape of least static energy at each volume, and not that of least free energy. In another structure, where that was tested by freeing all six strains, it had left the expansion above 300 K too low. So the quasi-harmonic values are rough, most of all when hot.

## Inelastic neutron scattering of polymorph S2

The phonons here are calculated in the learned interatomic potential that was used for the structure search.

A neutron that creates a phonon loses that phonon's energy, so the scattering at each momentum transfer Q maps the spectrum. For one mode of angular frequency ω and eigenvector e, the strength is |Σ b·exp(−Q·U·Q/2)·(Q·e)/√m|²·(n + 1)·ħ/(2ω). Σ runs over the primitive cell's N atoms, b is the natural element's coherent scattering length in pymatgen's table, U the atom's mean square displacement, m its mass and n the mode's occupation. The dynamical matrix is taken at Q with the atoms' positions in its phases, so e already holds the phase factor through which the atoms interfere. S(Q, E) is the sum of the strengths in an energy bin, averaged over the directions of Q, and divided by N and by the bin's width. Modes under 0.1 THz are left out.

### Polymorph S2

The phonons are the learned potential's, from a supercell of 3564 atoms. In each of 40 shells of Q, 0.25 1/Å thick, 100 vectors were drawn at random. The table gives S(Q, E) in thousandths of fm² per meV and atom, averaged over ranges of Q in 1/Å. Empty rows are skipped. Below the optical modes the scattering comes from few of the vectors, and is the least sure. Warming fills the low modes, but its thermal factor also weakens every one-phonon line, so the warm spectrum can lie under the cold one at high energies.

| Energy (meV) | 20 K, Q 0 to 2 | 20 K, Q 2 to 4 | 20 K, Q 4 to 6 | 20 K, Q 6 to 8 | 20 K, Q 8 to 10 | 300 K, Q 2 to 10 |
| --- | --- | --- | --- | --- | --- | --- |
| 0.0 to 2.6 | 0.4 | 2.5 | 11.5 | 8.9 | 27.5 | 88.8 |
| 2.6 to 5.2 | 1.9 | 15.1 | 48.0 | 63.2 | 122.7 | 220.0 |
| 5.2 to 7.8 | 2.0 | 14.0 | 50.1 | 72.3 | 119.3 | 178.1 |
| 7.8 to 10.4 | 3.2 | 20.0 | 62.1 | 91.4 | 159.8 | 186.4 |
| 10.4 to 13.0 | 3.3 | 18.4 | 55.4 | 87.4 | 140.8 | 136.2 |
| 13.0 to 15.6 | 4.4 | 22.4 | 64.5 | 101.1 | 163.4 | 135.5 |
| 15.6 to 18.1 | 3.2 | 15.9 | 45.4 | 72.8 | 112.8 | 85.3 |
| 18.1 to 20.7 | 3.4 | 16.4 | 44.7 | 73.4 | 113.9 | 74.8 |
| 20.7 to 23.3 | 2.4 | 13.3 | 38.2 | 56.2 | 92.6 | 56.7 |
| 23.3 to 25.9 | 1.8 | 9.2 | 28.4 | 42.6 | 67.3 | 40.6 |
| 25.9 to 28.5 | 2.0 | 11.1 | 31.8 | 51.7 | 83.1 | 46.1 |
| 28.5 to 31.1 | 1.0 | 6.4 | 17.7 | 28.9 | 43.7 | 24.1 |
| 31.1 to 33.7 | 1.3 | 6.3 | 18.4 | 31.0 | 43.5 | 23.8 |
| 33.7 to 36.3 | 1.2 | 5.8 | 16.7 | 27.7 | 44.6 | 22.1 |
| 36.3 to 38.9 | 1.4 | 8.1 | 25.8 | 41.6 | 62.7 | 31.0 |
| 38.9 to 41.5 | 1.5 | 10.4 | 32.3 | 49.4 | 78.4 | 37.4 |
| 41.5 to 44.1 | 0.8 | 5.6 | 18.2 | 28.5 | 45.0 | 21.0 |
| 44.1 to 46.7 | 0.5 | 3.4 | 11.5 | 18.0 | 29.5 | 13.6 |
| 46.7 to 49.2 | 0.6 | 4.8 | 14.3 | 23.0 | 34.5 | 16.5 |
| 49.2 to 51.8 | 0.6 | 3.9 | 11.9 | 20.8 | 30.9 | 14.7 |
| 51.8 to 54.4 | 0.4 | 2.7 | 9.4 | 15.6 | 23.3 | 10.8 |
| 54.4 to 57.0 | 0.2 | 1.5 | 5.4 | 8.1 | 12.9 | 5.9 |
| 57.0 to 59.6 | 0.6 | 3.2 | 14.1 | 21.0 | 33.3 | 14.8 |
| 59.6 to 62.2 | 0.0 | 0.1 | 0.2 | 0.2 | 1.0 | 0.3 |
| 62.2 to 64.8 | 0.6 | 3.9 | 18.2 | 24.1 | 38.1 | 17.4 |
| 64.8 to 67.4 | 0.4 | 2.3 | 11.0 | 15.4 | 26.0 | 11.0 |
| 67.4 to 70.0 | 0.4 | 2.5 | 14.5 | 18.2 | 32.8 | 13.4 |
| 70.0 to 72.6 | 0.2 | 1.2 | 7.0 | 9.0 | 15.9 | 6.5 |
| 72.6 to 75.2 | 0.3 | 1.9 | 11.5 | 15.3 | 25.2 | 10.6 |
| 75.2 to 77.8 | 0.4 | 3.3 | 14.8 | 20.4 | 34.1 | 14.1 |
| 77.8 to 80.3 | 0.6 | 6.1 | 19.8 | 32.5 | 51.9 | 20.8 |
| 80.3 to 82.9 | 0.6 | 5.3 | 17.2 | 27.3 | 44.0 | 17.8 |
| 82.9 to 85.5 | 0.5 | 2.9 | 10.9 | 17.3 | 26.9 | 11.2 |
| 85.5 to 88.1 | 0.6 | 2.9 | 9.6 | 16.2 | 23.8 | 10.2 |
| 88.1 to 90.7 | 0.9 | 4.1 | 12.8 | 23.7 | 35.3 | 14.6 |
| 90.7 to 93.3 | 0.6 | 2.1 | 6.9 | 12.5 | 19.7 | 7.9 |
| 93.3 to 95.9 | 0.3 | 1.8 | 4.8 | 9.4 | 13.1 | 5.6 |
| 95.9 to 98.5 | 0.3 | 1.6 | 4.5 | 7.9 | 10.8 | 4.8 |
| 98.5 to 101.1 | 0.2 | 0.7 | 2.6 | 4.1 | 5.7 | 2.6 |
| 101.1 to 103.7 | 0.3 | 1.7 | 4.4 | 8.6 | 11.8 | 5.1 |
| 103.7 to 106.3 | 0.3 | 1.9 | 5.0 | 9.8 | 13.9 | 5.8 |
| 106.3 to 108.9 | 0.4 | 2.1 | 5.8 | 11.3 | 14.9 | 6.5 |
| 108.9 to 111.4 | 0.3 | 2.0 | 5.5 | 9.6 | 14.6 | 6.1 |
| 111.4 to 114.0 | 0.3 | 1.5 | 3.8 | 7.7 | 10.4 | 4.6 |
| 114.0 to 116.6 | 0.3 | 0.9 | 3.2 | 5.8 | 7.9 | 3.4 |
| 119.2 to 121.8 | 0.2 | 0.9 | 2.4 | 5.0 | 6.7 | 2.9 |
| 121.8 to 124.4 | 0.3 | 2.3 | 4.3 | 10.8 | 13.0 | 5.9 |
| 124.4 to 127.0 | 0.2 | 1.7 | 3.2 | 7.8 | 9.9 | 4.4 |
| 127.0 to 129.6 | 0.2 | 1.3 | 3.1 | 6.7 | 8.8 | 3.9 |
| 129.6 to 132.2 | 0.2 | 1.0 | 2.2 | 4.7 | 6.7 | 2.8 |
| 132.2 to 134.8 | 0.3 | 2.6 | 4.8 | 12.1 | 14.9 | 6.7 |
| 134.8 to 137.4 | 0.0 | 0.6 | 0.8 | 2.1 | 2.2 | 1.1 |
| 137.4 to 140.0 | 0.1 | 1.3 | 2.1 | 4.8 | 7.1 | 3.0 |
| 140.0 to 142.6 | 0.2 | 1.6 | 2.7 | 6.9 | 8.4 | 3.8 |
| 142.6 to 145.1 | 0.2 | 1.5 | 2.2 | 6.2 | 7.0 | 3.3 |
| 145.1 to 147.7 | 0.2 | 1.9 | 2.7 | 7.4 | 8.5 | 4.0 |
| 147.7 to 150.3 | 0.1 | 1.2 | 1.9 | 4.7 | 5.9 | 2.7 |
| 150.3 to 152.9 | 0.1 | 1.1 | 1.6 | 4.2 | 5.5 | 2.4 |
| 152.9 to 155.5 | 0.0 | 0.1 | 0.2 | 0.4 | 0.4 | 0.2 |
| 158.1 to 160.7 | 0.0 | 0.3 | 0.4 | 0.8 | 1.2 | 0.5 |
| 160.7 to 163.3 | 0.2 | 2.3 | 2.9 | 7.3 | 10.6 | 4.4 |
| 163.3 to 165.9 | 0.2 | 1.5 | 2.3 | 5.3 | 8.2 | 3.3 |
| 165.9 to 168.5 | 0.1 | 1.0 | 1.5 | 3.5 | 5.7 | 2.2 |
| 168.5 to 171.1 | 0.2 | 2.2 | 3.0 | 7.2 | 10.3 | 4.3 |
| 171.1 to 173.7 | 0.2 | 1.7 | 2.5 | 6.2 | 8.5 | 3.6 |
| 173.7 to 176.2 | 0.2 | 1.8 | 2.5 | 6.2 | 9.0 | 3.7 |
| 176.2 to 178.8 | 0.2 | 2.1 | 2.5 | 6.5 | 9.7 | 3.9 |
| 178.8 to 181.4 | 0.2 | 2.8 | 3.2 | 8.7 | 12.7 | 5.1 |
| 181.4 to 184.0 | 0.1 | 2.2 | 2.2 | 6.6 | 9.2 | 3.8 |
| 184.0 to 186.6 | 0.1 | 1.5 | 1.5 | 4.7 | 6.5 | 2.7 |
| 186.6 to 189.2 | 0.1 | 1.0 | 1.0 | 2.8 | 4.1 | 1.7 |
| 189.2 to 191.8 | 0.0 | 0.0 | 0.0 | 0.0 | 0.0 | 0.0 |

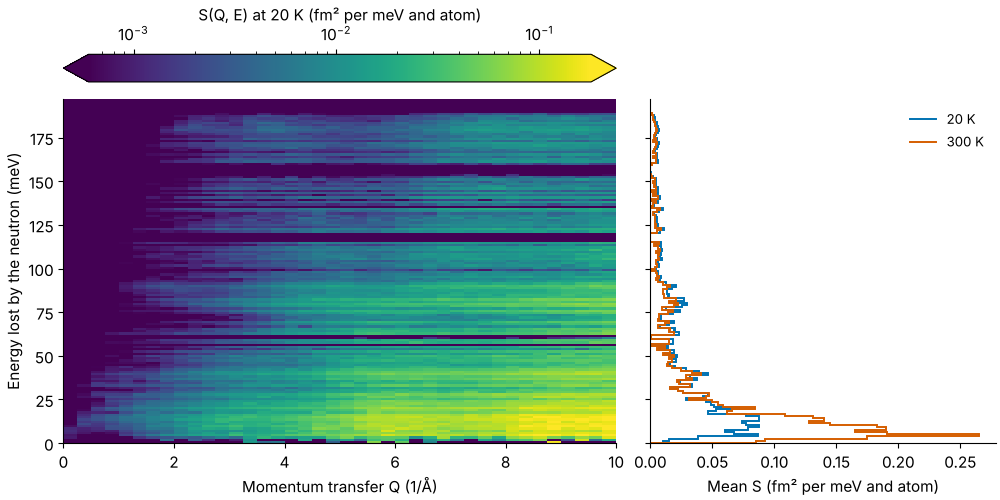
The coherent one-phonon scattering by a powder of S2 at 20 K (left, on a logarithmic scale), and its mean over Q from 2 to 10 1/Å at two temperatures (right). The speckle comes from sampling 100 vectors in each shell of Q.

These are the peaks of the mean spectrum at 20 K. A peak is a bin, 1.30 meV wide, that stands over three combined standard errors above the dip between it and any higher one. The search starts after the first bin that lies wholly above 0.1 THz, and at most the ten highest are listed.

| Energy (meV) | THz | S (fm² per meV and atom) | Standard error of S over ten batches of directions |
| --- | --- | --- | --- |
| 4.5 | 1.10 | 0.0864 | ±0.0026 |
| 9.7 | 2.35 | 0.0876 | ±0.0029 |
| 14.9 | 3.60 | 0.0878 | ±0.0015 |
| 20.1 | 4.86 | 0.0713 | ±0.0011 |
| 27.9 | 6.74 | 0.0462 | ±0.0012 |
| 33.0 | 7.99 | 0.0334 | ±0.0009 |
| 36.9 | 8.93 | 0.0373 | ±0.0005 |
| 39.5 | 9.56 | 0.0462 | ±0.0011 |
| 79.7 | 19.27 | 0.0295 | ±0.0005 |
| 82.3 | 19.90 | 0.0274 | ±0.0003 |

### Limits

As a test, six supercells were drawn from the harmonic phonons' own distribution of displacements, with zero-point motion. This is the rms force that the harmonic constants miss in them, as a share of the whole, at the first of 100, 300 and 600 K where it passes 40%. The test's supercell is smaller than the phonons', and has harmonic constants of its own. A large share need not shift an element's mean frequency much.

| T (K) | All atoms of S2 | B | O | Mn | Ag |
| --- | --- | --- | --- | --- | --- |
| 600 | 29% | 27% | 31% | 23% | 54% |

The bars cover the sampling alone. Incoherent scattering, absorption, scattering by several phonons and the modes' widths are left out, as is which Q and E an instrument can reach. For Ag in S2 54% of the rms force isn't harmonic at 600 K, so that element's motion is rough from there. No separate long-range electric term is added to the phonons, so the splitting of longitudinal from transverse optical modes is missing at Γ and rough near it. Neutrons are strongly absorbed by natural B, and that absorption is left out. The potential has no spins, and magnetic scattering is left out.

## Powder patterns and thermal motion of polymorph S2

DFT here is VASP in r²SCAN+rVV10.

The phonons here are calculated in the learned interatomic potential that was used for the structure search.

A powder pattern is how a laboratory would recognise the phase. The lines' places follow from the cell by Bragg's law, λ = 2d sin θ, and their strengths from the structure factor F = Σ f·exp(−2π² g·U·g)·exp(2πi g·r), summed over the atoms. Here g is the reciprocal vector of length 1/d, r an atom's place, U its tensor of mean square displacements, and f its scattering strength. For X-rays f starts at the atomic number and falls with sin θ/λ, and for neutrons it's a fixed length, which doesn't grow with the atomic number. Both come from standard tables for neutral, natural atoms. The wavelength is set to λ = 1.5406 Å (copper Kα₁) throughout.

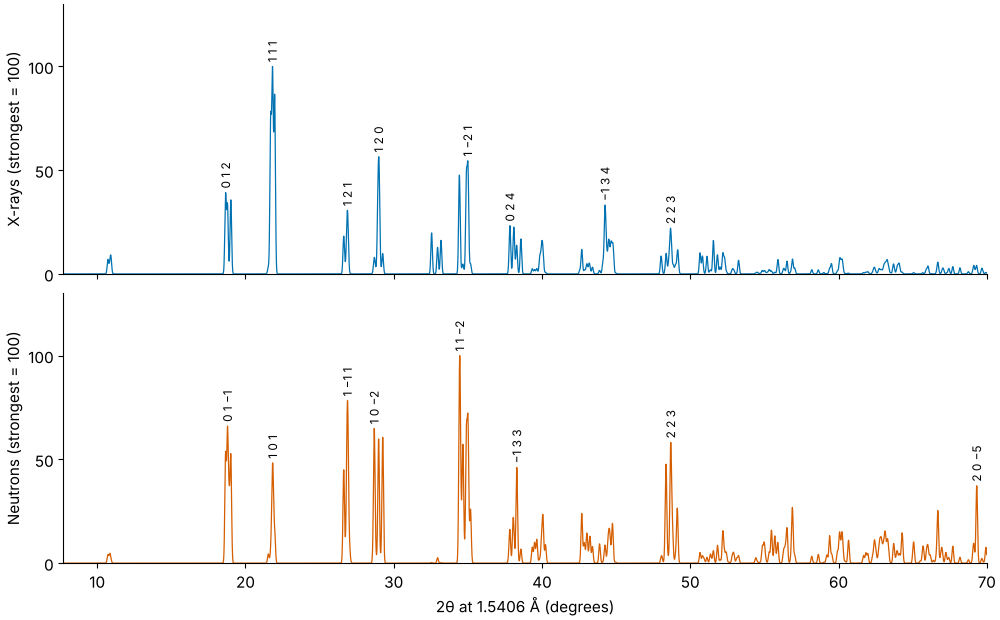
The calculated powder pattern of S2, for X-rays (top) and neutrons (bottom). Lines are given a full width of 0.12°, and some strong peaks are labelled, in the conventional cell of S2, by the reflection that adds the most at their top.

### Polymorph S2

DFT's static cell, in P1, has a = 4.667, b = 9.271 and c = 9.416 Å, with α = 60.6°, β = 89.9° and γ = 89.2°. The thermal strain comes from the learned potential's phonons in twelve strained cells. To first order it is the elastic compliance times Σ E·γ/V, where E is a mode's energy with its zero-point part, γ its Grüneisen tensor and V the volume. At 300 K that gives 0.56%, 0.63% and 0.95% along a, b and c. The cell then has a = 4.693, b = 9.329 and c = 9.505 Å, with α = 60.2°, β = 90.2° and γ = 89.6°, which is 1.8% larger in volume. The fractional coordinates are left as DFT's.

#### Thermal motion

An atom of mass m has U = Σ E·e·e*/(m·ω²), averaged over the mesh's wave vectors and summed over the branches, where E is a mode's energy with its zero-point part and e the atom's part of its eigenvector. These come from the learned potential's harmonic phonons, on a mesh of 12×6×6. A finite mesh misses a little of the longest waves' motion. At 300 K the distinct sites have the following, in Å², with B = 8π²U for the mean.

| Element and Wyckoff letter | x | y | z | Least U | Middle | Greatest | Mean U | B |
| --- | --- | --- | --- | --- | --- | --- | --- | --- |
| B a | 0.9924 | 0.6822 | 0.1313 | 0.0052 | 0.0060 | 0.0096 | 0.0069 | 0.55 |
| B a | 0.1129 | 0.3043 | 0.8720 | 0.0057 | 0.0059 | 0.0101 | 0.0072 | 0.57 |
| B a | 0.9521 | 0.1842 | 0.6866 | 0.0052 | 0.0060 | 0.0088 | 0.0067 | 0.53 |
| B a | 0.8601 | 0.1131 | 0.2279 | 0.0062 | 0.0074 | 0.0099 | 0.0079 | 0.62 |
| B a | 0.0164 | 0.8598 | 0.8175 | 0.0054 | 0.0059 | 0.0089 | 0.0068 | 0.53 |
| B a | 0.0389 | 0.8201 | 0.3125 | 0.0054 | 0.0064 | 0.0096 | 0.0071 | 0.56 |
| B a | 0.7375 | 0.3948 | 0.0084 | 0.0053 | 0.0079 | 0.0103 | 0.0078 | 0.62 |
| B a | 0.6609 | 0.0193 | 0.6042 | 0.0048 | 0.0072 | 0.0119 | 0.0080 | 0.63 |
| B a | 0.2529 | 0.9889 | 0.4175 | 0.0048 | 0.0082 | 0.0120 | 0.0084 | 0.66 |
| B a | 0.3287 | 0.6167 | 0.9680 | 0.0054 | 0.0067 | 0.0121 | 0.0081 | 0.64 |
| B a | 0.7082 | 0.5931 | 0.3803 | 0.0046 | 0.0077 | 0.0121 | 0.0082 | 0.64 |
| B a | 0.3080 | 0.4036 | 0.5972 | 0.0047 | 0.0075 | 0.0116 | 0.0079 | 0.63 |
| O a | 0.1918 | 0.5733 | 0.1108 | 0.0060 | 0.0062 | 0.0175 | 0.0099 | 0.78 |
| O a | 0.8586 | 0.6906 | 0.4249 | 0.0056 | 0.0073 | 0.0178 | 0.0102 | 0.81 |
| O a | 0.1175 | 0.3132 | 0.5642 | 0.0053 | 0.0073 | 0.0158 | 0.0095 | 0.75 |
| O a | 0.9696 | 0.4151 | 0.9149 | 0.0053 | 0.0100 | 0.0219 | 0.0124 | 0.98 |
| O a | 0.8247 | 0.8804 | 0.6887 | 0.0056 | 0.0068 | 0.0164 | 0.0096 | 0.76 |
| O a | 0.0395 | 0.1102 | 0.3436 | 0.0064 | 0.0080 | 0.0220 | 0.0121 | 0.96 |
| O a | 0.2476 | 0.7532 | 0.8284 | 0.0057 | 0.0062 | 0.0166 | 0.0095 | 0.75 |
| O a | 0.7765 | 0.5864 | 0.2444 | 0.0052 | 0.0068 | 0.0172 | 0.0098 | 0.77 |
| O a | 0.3088 | 0.4015 | 0.7414 | 0.0055 | 0.0071 | 0.0167 | 0.0098 | 0.77 |
| O a | 0.6827 | 0.2483 | 0.1476 | 0.0062 | 0.0111 | 0.0146 | 0.0106 | 0.84 |
| O a | 0.7033 | 0.1569 | 0.6157 | 0.0053 | 0.0069 | 0.0166 | 0.0096 | 0.76 |
| O a | 0.2564 | 0.8542 | 0.3995 | 0.0058 | 0.0076 | 0.0159 | 0.0097 | 0.77 |
| O a | 0.8647 | 0.8120 | 0.9743 | 0.0059 | 0.0070 | 0.0082 | 0.0070 | 0.56 |
| O a | 0.8476 | 0.9780 | 0.2032 | 0.0062 | 0.0074 | 0.0094 | 0.0077 | 0.60 |
| O a | 0.8771 | 0.2159 | 0.8243 | 0.0060 | 0.0068 | 0.0076 | 0.0068 | 0.53 |
| O a | 0.1550 | 0.7934 | 0.1814 | 0.0062 | 0.0063 | 0.0088 | 0.0071 | 0.56 |
| O a | 0.1325 | 0.0253 | 0.7871 | 0.0059 | 0.0065 | 0.0073 | 0.0066 | 0.52 |
| O a | 0.2464 | 0.1543 | 0.0040 | 0.0064 | 0.0085 | 0.0177 | 0.0109 | 0.86 |
| O a | 0.5578 | 0.5280 | 0.9582 | 0.0051 | 0.0119 | 0.0208 | 0.0126 | 0.99 |
| O a | 0.4859 | 0.5026 | 0.4730 | 0.0043 | 0.0166 | 0.0250 | 0.0153 | 1.21 |
| O a | 0.4590 | 0.0272 | 0.4941 | 0.0043 | 0.0143 | 0.0270 | 0.0152 | 1.20 |
| Mn a | 0.0224 | 0.0066 | 0.9926 | 0.0046 | 0.0049 | 0.0084 | 0.0060 | 0.47 |
| Ag a | 0.6258 | 0.6578 | 0.6607 | 0.0079 | 0.0114 | 0.0443 | 0.0212 | 1.67 |
| Ag a | 0.3874 | 0.3380 | 0.3257 | 0.0082 | 0.0102 | 0.0333 | 0.0172 | 1.36 |

| T (K) | Mean U of B | Mean U of O | Mean U of Mn | Mean U of Ag |
| --- | --- | --- | --- | --- |
| 0 | 0.0028 | 0.0033 | 0.0015 | 0.0024 |
| 100 | 0.0039 | 0.0047 | 0.0025 | 0.0067 |
| 200 | 0.0056 | 0.0072 | 0.0042 | 0.0129 |
| 300 | 0.0076 | 0.0101 | 0.0060 | 0.0192 |
| 400 | 0.0096 | 0.0130 | 0.0078 | 0.0255 |
| 600 | 0.0138 | 0.0191 | 0.0116 | 0.0382 |
| 900 | 0.0202 | 0.0283 | 0.0173 | 0.0573 |

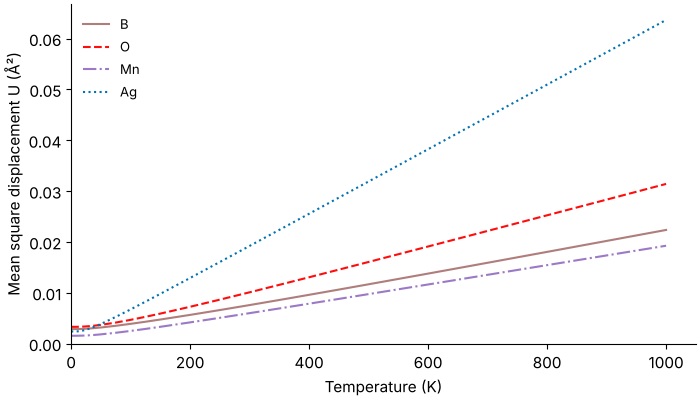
The harmonic mean square displacement along one direction in S2, averaged over directions and over each element's atoms. What remains at 0 K is zero-point motion.

#### The strongest X-ray line, worked through

For 1 −1 0, d = 4.0427 Å, so 2θ = 21.97° and sin θ/λ = 0.1237 per Å. Each element's sum is over its atoms in the calculated cell of 36, and holds their phases and thermal factors.

| Element | f (electrons) | Sum, real part | Imaginary part |
| --- | --- | --- | --- |
| B | 3.70 | 0.888 | −0.007 |
| O | 6.90 | 1.602 | 0.412 |
| Mn | 21.73 | 0.986 | 0.098 |
| Ag | 42.68 | 1.856 | 0.106 |

Adding f times each sum gives |F| = 115.3 electrons. The line's strength is |F|² times the number of equivalent reflections, 2, times the Lorentz and polarisation factor (1 + cos²2θ)/(sin²θ·cos θ) = 52.2. Neutrons have the same form without the factor 1 + cos²2θ.

#### Lines

From 2θ = 3.1° to 70°, 276 distinct reflections reach 1% of the strongest for X-rays or for neutrons. These are the 150 strongest. Reflections that overlap are listed apart.

| h k l | d (Å) | 2θ (°) | Equivalents | X-ray F (electrons) | X-ray strength (strongest = 100) | Neutron F (fm) | Neutron strength (strongest = 100) |
| --- | --- | --- | --- | --- | --- | --- | --- |
| 0 0 1 | 8.2449 | 10.72 | 2 | 15.9 | 8.3 | 5.8 | 6.3 |
| 0 1 1 | 8.1470 | 10.85 | 2 | 12.8 | 5.2 | 6.0 | 6.7 |
| 0 1 0 | 8.0922 | 10.92 | 2 | 16.7 | 8.8 | 3.3 | 1.9 |
| 0 1 2 | 4.7521 | 18.66 | 2 | 65.9 | 45.7 | 36.2 | 82.1 |
| 0 1 −1 | 4.7195 | 18.79 | 2 | 61.6 | 39.4 | 39.9 | 98.2 |
| 1 0 0 | 4.6926 | 18.90 | 2 | 2.9 | 0.1 | 27.2 | 45.2 |
| 0 2 1 | 4.6644 | 19.01 | 2 | 65.3 | 43.2 | 36.6 | 80.9 |
| 0 0 2 | 4.1225 | 21.54 | 2 | 21.7 | 3.7 | 12.2 | 7.1 |
| 1 0 −1 | 4.0926 | 21.70 | 2 | 105.5 | 85.9 | 11.9 | 6.6 |
| 1 1 0 | 4.0764 | 21.78 | 2 | 32.8 | 8.2 | 23.3 | 25.1 |
| 1 1 1 | 4.0692 | 21.82 | 2 | 111.4 | 94.6 | 19.6 | 17.7 |
| 1 0 1 | 4.0642 | 21.85 | 2 | 31.9 | 7.7 | 23.8 | 26.1 |
| −1 1 1 | 4.0635 | 21.85 | 2 | 27.3 | 5.7 | 20.7 | 19.8 |
| 1 −1 0 | 4.0427 | 21.97 | 2 | 115.3 | 100.0 | 21.5 | 21.0 |
| −1 1 2 | 3.3453 | 26.63 | 2 | 60.2 | 18.2 | 46.1 | 67.0 |
| 1 2 1 | 3.3188 | 26.84 | 2 | 68.6 | 23.2 | 46.8 | 68.0 |
| 1 −1 1 | 3.3108 | 26.91 | 2 | 67.8 | 22.6 | 52.9 | 86.4 |
| −1 2 1 | 3.2976 | 27.02 | 2 | 5.9 | 0.2 | 19.2 | 11.3 |
| 1 0 −2 | 3.1096 | 28.68 | 2 | 44.5 | 8.5 | 60.5 | 100.0 |
| 0 1 −2 | 3.1017 | 28.76 | 2 | 20.3 | 1.8 | 15.2 | 6.3 |
| 1 0 2 | 3.0847 | 28.92 | 2 | 78.5 | 26.0 | 11.3 | 3.5 |
| 1 2 0 | 3.0789 | 28.98 | 2 | 79.1 | 26.2 | 12.6 | 4.3 |
| 1 2 2 | 3.0786 | 28.98 | 2 | 34.0 | 4.8 | 57.0 | 87.0 |
| −1 2 2 | 3.0737 | 29.03 | 2 | 91.1 | 34.7 | 10.8 | 3.1 |
| 1 −2 0 | 3.0500 | 29.26 | 2 | 46.0 | 8.7 | 59.4 | 93.0 |
| 0 0 3 | 2.7483 | 32.55 | 2 | 85.5 | 23.9 | 4.5 | 0.4 |
| 0 3 3 | 2.7157 | 32.96 | 2 | 69.8 | 15.5 | 14.1 | 4.2 |
| 0 3 0 | 2.6974 | 33.19 | 2 | 79.1 | 19.6 | 4.2 | 0.4 |
| −1 1 3 | 2.6031 | 34.42 | 2 | 138.4 | 55.4 | 68.1 | 90.0 |
| 1 1 −2 | 2.5993 | 34.48 | 2 | 35.4 | 3.6 | 69.3 | 93.1 |
| 1 1 3 | 2.5899 | 34.61 | 2 | 17.4 | 0.9 | 28.0 | 15.1 |
| −1 2 3 | 2.5894 | 34.61 | 2 | 20.6 | 1.2 | 23.3 | 10.5 |
| 1 2 −1 | 2.5854 | 34.67 | 2 | 15.1 | 0.7 | 34.6 | 22.9 |
| 1 2 3 | 2.5850 | 34.67 | 2 | 37.1 | 3.9 | 53.9 | 55.6 |
| 1 3 2 | 2.5689 | 34.90 | 2 | 134.9 | 51.1 | 67.1 | 85.4 |
| 1 3 1 | 2.5673 | 34.92 | 2 | 32.1 | 2.9 | 24.0 | 10.9 |
| 1 −2 1 | 2.5611 | 35.01 | 2 | 144.4 | 58.2 | 72.5 | 98.9 |
| −1 3 2 | 2.5576 | 35.06 | 2 | 15.6 | 0.7 | 17.9 | 6.0 |
| −1 3 1 | 2.5490 | 35.18 | 2 | 45.7 | 5.8 | 46.9 | 41.0 |
| 0 2 4 | 2.3760 | 37.83 | 2 | 108.6 | 27.7 | 38.5 | 24.2 |
| 1 0 3 | 2.3632 | 38.05 | 2 | 54.8 | 7.0 | 41.6 | 28.0 |
| 0 2 −2 | 2.3597 | 38.10 | 2 | 100.1 | 23.2 | 27.6 | 12.3 |
| −1 3 3 | 2.3488 | 38.29 | 2 | 55.4 | 7.0 | 48.1 | 37.0 |
| 1 3 0 | 2.3483 | 38.30 | 2 | 61.4 | 8.6 | 39.1 | 24.4 |
| 2 0 0 | 2.3463 | 38.33 | 2 | 1.9 | 0.0 | 31.1 | 15.4 |
| 0 4 2 | 2.3322 | 38.57 | 2 | 95.0 | 20.4 | 26.2 | 10.8 |
| 0 1 4 | 2.2883 | 39.34 | 2 | 37.3 | 3.0 | 28.4 | 12.3 |
| 0 1 −3 | 2.2797 | 39.50 | 2 | 34.1 | 2.5 | 32.3 | 15.8 |
| 0 3 4 | 2.2714 | 39.65 | 2 | 38.4 | 3.1 | 34.9 | 18.3 |
| 2 1 0 | 2.2593 | 39.87 | 2 | 56.7 | 6.7 | 4.6 | 0.3 |
| 0 3 −1 | 2.2536 | 39.97 | 2 | 32.1 | 2.2 | 29.8 | 13.2 |
| 2 0 1 | 2.2519 | 40.01 | 2 | 59.9 | 7.4 | 5.6 | 0.5 |
| 0 4 3 | 2.2488 | 40.06 | 2 | 61.2 | 7.8 | 47.5 | 33.3 |
| 0 4 1 | 2.2395 | 40.24 | 2 | 21.3 | 0.9 | 31.1 | 14.2 |
| 1 2 −2 | 2.1169 | 42.68 | 2 | 66.2 | 7.9 | 41.7 | 22.9 |
| 1 2 4 | 2.1166 | 42.68 | 2 | 59.2 | 6.3 | 34.3 | 15.5 |
| 2 1 −1 | 2.1096 | 42.83 | 2 | 23.4 | 1.0 | 30.5 | 12.2 |
| 2 2 1 | 2.1015 | 43.01 | 2 | 40.9 | 3.0 | 27.3 | 9.7 |
| 1 −2 2 | 2.0996 | 43.05 | 2 | 39.0 | 2.7 | 29.7 | 11.4 |
| −2 2 1 | 2.0907 | 43.24 | 2 | 34.3 | 2.1 | 37.4 | 18.0 |
| −1 4 2 | 2.0831 | 43.40 | 2 | 47.8 | 4.0 | 31.6 | 12.8 |
| −1 1 4 | 2.0619 | 43.87 | 2 | 28.4 | 1.4 | 25.1 | 7.9 |
| 0 0 4 | 2.0612 | 43.89 | 2 | 20.9 | 0.7 | 23.8 | 7.1 |
| 1 1 4 | 2.0517 | 44.10 | 2 | 60.2 | 6.0 | 7.1 | 0.6 |
| 2 0 −2 | 2.0463 | 44.23 | 2 | 93.4 | 14.5 | 23.6 | 6.9 |
| −1 3 4 | 2.0452 | 44.25 | 2 | 105.9 | 18.6 | 22.2 | 6.1 |
| 1 −1 3 | 2.0430 | 44.30 | 2 | 89.2 | 13.2 | 4.0 | 0.2 |
| 1 3 −1 | 2.0396 | 44.38 | 2 | 62.6 | 6.4 | 7.5 | 0.7 |
| 0 4 4 | 2.0367 | 44.44 | 2 | 17.0 | 0.5 | 26.9 | 8.9 |
| 2 2 2 | 2.0346 | 44.49 | 2 | 97.4 | 15.5 | 30.1 | 11.1 |
| 2 0 2 | 2.0321 | 44.55 | 2 | 39.2 | 2.5 | 23.3 | 6.6 |
| 1 4 3 | 2.0311 | 44.57 | 2 | 35.4 | 2.0 | 25.5 | 7.9 |
| 1 4 1 | 2.0278 | 44.65 | 2 | 93.9 | 14.3 | 20.4 | 5.0 |
| −1 4 3 | 2.0248 | 44.72 | 2 | 61.3 | 6.1 | 15.2 | 2.8 |
| 1 −3 1 | 2.0235 | 44.75 | 2 | 33.5 | 1.8 | 38.3 | 17.7 |
| 0 4 0 | 2.0231 | 44.76 | 2 | 34.0 | 1.9 | 28.1 | 9.6 |
| 2 −2 0 | 2.0214 | 44.80 | 2 | 85.6 | 11.8 | 8.2 | 0.8 |
| 1 0 −4 | 1.8929 | 48.03 | 2 | 81.2 | 9.1 | 15.8 | 2.7 |
| 1 0 4 | 1.8816 | 48.33 | 2 | 29.3 | 1.2 | 45.5 | 22.0 |
| 2 1 −2 | 1.8801 | 48.37 | 2 | 86.5 | 10.1 | 74.6 | 59.0 |
| −2 2 3 | 1.8727 | 48.58 | 2 | 70.3 | 6.6 | 9.2 | 0.9 |
| 2 2 3 | 1.8695 | 48.67 | 2 | 89.4 | 10.7 | 81.7 | 70.2 |
| 1 4 4 | 1.8695 | 48.67 | 2 | 71.9 | 6.9 | 8.3 | 0.7 |
| −1 4 4 | 1.8673 | 48.73 | 2 | 38.6 | 2.0 | 53.9 | 30.4 |
| 1 4 0 | 1.8643 | 48.81 | 2 | 15.4 | 0.3 | 41.0 | 17.5 |
| −2 3 1 | 1.8530 | 49.13 | 2 | 70.1 | 6.4 | 62.4 | 40.2 |
| 1 −4 0 | 1.8514 | 49.17 | 2 | 77.3 | 7.8 | 3.9 | 0.2 |
| 0 1 5 | 1.8005 | 50.66 | 2 | 100.2 | 12.2 | 29.0 | 8.3 |
| 0 1 −4 | 1.7952 | 50.82 | 2 | 92.4 | 10.3 | 23.3 | 5.3 |
| 0 4 5 | 1.7852 | 51.13 | 2 | 92.8 | 10.3 | 21.5 | 4.5 |
| 0 4 −1 | 1.7714 | 51.55 | 2 | 91.7 | 9.8 | 22.7 | 4.9 |
| 0 5 4 | 1.7710 | 51.56 | 2 | 91.1 | 9.7 | 21.8 | 4.5 |
| 0 5 1 | 1.7625 | 51.83 | 2 | 97.5 | 11.0 | 31.7 | 9.5 |
| 1 2 −3 | 1.7511 | 52.19 | 2 | 97.0 | 10.7 | 41.3 | 16.0 |
| 1 3 5 | 1.7475 | 52.31 | 2 | 87.8 | 8.7 | 28.6 | 7.6 |
| 1 3 −2 | 1.7439 | 52.43 | 2 | 33.5 | 1.3 | 29.4 | 8.0 |
| 1 5 3 | 1.7288 | 52.92 | 2 | 41.0 | 1.9 | 26.7 | 6.5 |
| −1 5 2 | 1.7187 | 53.26 | 2 | 85.5 | 8.0 | 25.1 | 5.7 |
| −1 4 5 | 1.6687 | 54.98 | 2 | 25.7 | 0.7 | 40.0 | 13.7 |
| 2 4 2 | 1.6594 | 55.32 | 2 | 45.0 | 2.0 | 30.9 | 8.1 |
| 2 −2 2 | 1.6554 | 55.46 | 2 | 36.8 | 1.3 | 36.7 | 11.4 |
| 1 5 1 | 1.6547 | 55.49 | 2 | 8.4 | 0.1 | 32.0 | 8.7 |
| 0 0 5 | 1.6490 | 55.70 | 2 | 8.5 | 0.1 | 33.6 | 9.5 |
| −2 4 2 | 1.6488 | 55.70 | 2 | 29.3 | 0.8 | 36.7 | 11.3 |
| −2 1 4 | 1.6434 | 55.90 | 2 | 75.3 | 5.5 | 41.2 | 14.2 |
| 0 5 5 | 1.6294 | 56.43 | 2 | 2.8 | 0.0 | 34.3 | 9.7 |
| 2 4 3 | 1.6268 | 56.53 | 2 | 78.6 | 5.9 | 55.3 | 25.2 |
| 0 5 0 | 1.6184 | 56.84 | 2 | 17.8 | 0.3 | 33.5 | 9.2 |
| 2 −3 1 | 1.6171 | 56.89 | 2 | 94.8 | 8.4 | 67.3 | 36.9 |
| −2 4 1 | 1.6133 | 57.04 | 2 | 59.8 | 3.3 | 27.7 | 6.2 |
| 0 3 −3 | 1.5732 | 58.64 | 2 | 52.2 | 2.4 | 29.6 | 6.8 |
| 2 0 −4 | 1.5548 | 59.40 | 2 | 28.0 | 0.7 | 47.1 | 16.9 |
| 2 0 4 | 1.5424 | 59.92 | 2 | 45.9 | 1.8 | 34.1 | 8.7 |
| 2 4 4 | 1.5393 | 60.06 | 2 | 14.8 | 0.2 | 31.4 | 7.4 |
| 3 1 0 | 1.5385 | 60.09 | 2 | 48.4 | 1.9 | 31.9 | 7.6 |
| −3 1 1 | 1.5357 | 60.21 | 2 | 55.7 | 2.6 | 42.9 | 13.8 |
| 3 0 1 | 1.5345 | 60.26 | 2 | 42.2 | 1.5 | 37.8 | 10.7 |
| 2 −4 0 | 1.5250 | 60.68 | 2 | 6.8 | 0.0 | 45.1 | 15.0 |
| −1 3 6 | 1.5025 | 61.68 | 2 | 32.0 | 0.8 | 28.7 | 5.9 |
| 1 3 6 | 1.4991 | 61.84 | 2 | 37.3 | 1.1 | 33.2 | 7.9 |
| 1 3 −3 | 1.4962 | 61.97 | 2 | 41.7 | 1.3 | 31.8 | 7.2 |
| 1 −3 3 | 1.4870 | 62.40 | 2 | 31.1 | 0.7 | 35.3 | 8.8 |
| 3 2 1 | 1.4859 | 62.45 | 2 | 52.0 | 2.1 | 37.0 | 9.7 |
| 3 1 2 | 1.4841 | 62.53 | 2 | 29.7 | 0.7 | 28.9 | 5.9 |
| −3 2 1 | 1.4802 | 62.72 | 2 | 32.9 | 0.8 | 31.3 | 6.9 |
| 1 6 3 | 1.4787 | 62.79 | 2 | 45.3 | 1.5 | 36.2 | 9.2 |
| 1 2 −4 | 1.4768 | 62.88 | 2 | 5.4 | 0.0 | 35.0 | 8.6 |
| 2 2 −3 | 1.4743 | 63.00 | 2 | 36.2 | 1.0 | 33.9 | 8.0 |
| −1 6 3 | 1.4731 | 63.06 | 2 | 28.7 | 0.6 | 31.7 | 7.0 |
| 1 4 6 | 1.4714 | 63.13 | 2 | 8.6 | 0.1 | 39.0 | 10.6 |
| −2 3 5 | 1.4713 | 63.14 | 2 | 73.9 | 4.1 | 34.9 | 8.5 |
| 2 3 −2 | 1.4701 | 63.20 | 2 | 60.7 | 2.7 | 29.7 | 6.1 |
| 2 3 5 | 1.4676 | 63.32 | 2 | 31.5 | 0.7 | 34.4 | 8.2 |
| 2 5 3 | 1.4593 | 63.72 | 2 | 36.5 | 1.0 | 29.6 | 6.0 |
| −2 5 2 | 1.4487 | 64.24 | 2 | 32.4 | 0.8 | 29.5 | 5.9 |
| −1 6 2 | 1.4476 | 64.30 | 2 | 28.2 | 0.6 | 54.2 | 19.9 |
| −2 1 5 | 1.4331 | 65.03 | 2 | 21.5 | 0.3 | 30.8 | 6.3 |
| 2 1 −4 | 1.4321 | 65.08 | 2 | 27.4 | 0.5 | 42.3 | 11.9 |
| 2 −1 4 | 1.4195 | 65.73 | 2 | 8.6 | 0.0 | 35.0 | 8.0 |
| 2 5 1 | 1.4151 | 65.96 | 2 | 19.4 | 0.3 | 34.3 | 7.7 |
| 1 1 −5 | 1.4136 | 66.04 | 2 | 80.5 | 4.4 | 40.5 | 10.7 |
| 1 5 6 | 1.4012 | 66.70 | 2 | 91.4 | 5.5 | 71.5 | 32.9 |
| 3 3 1 | 1.3964 | 66.96 | 2 | 12.6 | 0.1 | 34.7 | 7.7 |
| 3 −1 2 | 1.3912 | 67.24 | 2 | 5.7 | 0.0 | 32.6 | 6.8 |
| −1 6 1 | 1.3828 | 67.71 | 2 | 81.8 | 4.3 | 45.6 | 13.1 |
| 0 6 6 | 1.3578 | 69.12 | 2 | 81.3 | 4.0 | 44.2 | 12.0 |
| 3 0 3 | 1.3547 | 69.31 | 2 | 59.9 | 2.2 | 46.4 | 13.2 |
| 0 3 7 | 1.3545 | 69.32 | 2 | 37.7 | 0.9 | 48.2 | 14.2 |
| 2 0 −5 | 1.3543 | 69.33 | 2 | 27.0 | 0.4 | 69.7 | 29.7 |
| 2 0 5 | 1.3440 | 69.94 | 2 | 38.6 | 0.9 | 45.0 | 12.2 |

### Limits

As a test, six supercells were drawn from the harmonic phonons' own distribution of displacements, with zero-point motion. This is the rms force that the harmonic constants miss in them, as a share of the whole, at the first of 100, 300 and 600 K where it passes 40%. The test's supercell is smaller than the phonons', and has harmonic constants of its own. A large share need not shift an element's mean frequency much.

| T (K) | All atoms of S2 | B | O | Mn | Ag |
| --- | --- | --- | --- | --- | --- |
| 600 | 29% | 27% | 31% | 23% | 54% |

Texture, absorption, anomalous scattering and diffuse scattering are left out. The neutron pattern is the nuclei's alone, with no magnetic lines. Neutrons are strongly absorbed by natural B, and that absorption is left out. For Ag in S2 54% of the rms force isn't harmonic at 600 K, so that element's motion is rough from there. No separate long-range electric term is added to the phonons, so the splitting of longitudinal from transverse optical modes is missing at Γ and rough near it. Fluorescence from Mn would raise the background at this wavelength (copper Kα₁).

## Local structure and the atoms' vibrations of polymorph S2

The phonons here are calculated in the learned interatomic potential that was used for the structure search.

Total scattering and X-ray absorption fine structure see distances between atoms, blurred by vibration. Neighbours tend to move together, so the blur is less than their separate motions would give. For two atoms joined by the unit vector d, the mean square relative displacement is σ² = d·U₁·d + d·U₂·d − 2⟨(d·u₁)(d·u₂)⟩, where U is an atom's own mean square displacement and the last term is summed over all the phonons with their phases.

### Polymorph S2

The phonons are the learned potential's, from a supercell of 3564 atoms and a mesh of 12×6×6 wave vectors. Distances are those of its static structure, with no thermal expansion.

#### Near contacts

Each row is a set of contacts that symmetry makes equal, in the first shell of its two elements. Two elements are listed if their shortest distance is within 1.25 times the larger of their nearest-neighbour distances. A shell ends at the widest gap in their distances that begins within 1.35 times the shortest. σ² is in Å². The last column is the share of the two atoms' separate motion at 300 K that their moving together removes.

| Pair | Length (Å) | In the primitive cell | σ² at 20 K | σ² at 100 K | σ² at 200 K | σ² at 300 K | σ² at 450 K | σ² at 600 K | Correlation |
| --- | --- | --- | --- | --- | --- | --- | --- | --- | --- |
| B–O | 1.339 | 1 | 0.0019 | 0.0019 | 0.0019 | 0.0020 | 0.0020 | 0.0021 | 87% |
| B–O | 1.348 | 1 | 0.0020 | 0.0020 | 0.0020 | 0.0020 | 0.0021 | 0.0022 | 84% |
| B–O | 1.349 | 1 | 0.0020 | 0.0020 | 0.0020 | 0.0020 | 0.0021 | 0.0022 | 86% |
| B–O | 1.350 | 1 | 0.0020 | 0.0020 | 0.0020 | 0.0020 | 0.0021 | 0.0022 | 84% |
| B–O | 1.351 | 1 | 0.0020 | 0.0020 | 0.0020 | 0.0020 | 0.0021 | 0.0023 | 87% |
| B–O | 1.352 | 1 | 0.0020 | 0.0020 | 0.0020 | 0.0020 | 0.0021 | 0.0022 | 83% |
| B–O | 1.355 | 1 | 0.0020 | 0.0020 | 0.0020 | 0.0020 | 0.0021 | 0.0023 | 86% |
| B–O | 1.357 | 1 | 0.0020 | 0.0020 | 0.0020 | 0.0020 | 0.0022 | 0.0023 | 78% |
| B–O | 1.358 | 1 | 0.0020 | 0.0020 | 0.0020 | 0.0020 | 0.0021 | 0.0023 | 85% |
| B–O | 1.359 | 1 | 0.0020 | 0.0020 | 0.0020 | 0.0021 | 0.0022 | 0.0023 | 81% |
| B–O | 1.362 | 1 | 0.0020 | 0.0020 | 0.0020 | 0.0021 | 0.0022 | 0.0023 | 80% |
| B–O | 1.363 | 1 | 0.0021 | 0.0021 | 0.0021 | 0.0021 | 0.0022 | 0.0024 | 85% |
| B–O | 1.364 | 1 | 0.0020 | 0.0020 | 0.0020 | 0.0021 | 0.0022 | 0.0024 | 77% |
| B–O | 1.365 | 1 | 0.0021 | 0.0021 | 0.0021 | 0.0021 | 0.0022 | 0.0024 | 86% |
| B–O | 1.368 | 1 | 0.0021 | 0.0021 | 0.0021 | 0.0021 | 0.0023 | 0.0024 | 83% |
| B–O | 1.368 | 1 | 0.0021 | 0.0021 | 0.0021 | 0.0021 | 0.0022 | 0.0024 | 86% |
| B–O | 1.372 | 1 | 0.0020 | 0.0020 | 0.0021 | 0.0021 | 0.0023 | 0.0025 | 82% |
| B–O | 1.373 | 1 | 0.0021 | 0.0021 | 0.0021 | 0.0022 | 0.0023 | 0.0025 | 87% |
| B–O | 1.377 | 1 | 0.0021 | 0.0021 | 0.0021 | 0.0021 | 0.0023 | 0.0025 | 78% |
| B–O | 1.380 | 1 | 0.0022 | 0.0022 | 0.0022 | 0.0023 | 0.0024 | 0.0026 | 84% |
| B–O | 1.391 | 1 | 0.0022 | 0.0022 | 0.0022 | 0.0023 | 0.0024 | 0.0026 | 86% |
| B–O | 1.419 | 1 | 0.0024 | 0.0024 | 0.0024 | 0.0025 | 0.0027 | 0.0029 | 78% |
| B–O | 1.421 | 1 | 0.0024 | 0.0024 | 0.0024 | 0.0025 | 0.0026 | 0.0029 | 80% |
| B–O | 1.423 | 1 | 0.0024 | 0.0024 | 0.0024 | 0.0025 | 0.0027 | 0.0029 | 78% |
| B–O | 1.428 | 1 | 0.0024 | 0.0024 | 0.0025 | 0.0025 | 0.0027 | 0.0030 | 78% |
| B–O | 1.428 | 1 | 0.0025 | 0.0025 | 0.0025 | 0.0026 | 0.0028 | 0.0031 | 78% |
| B–O | 1.432 | 1 | 0.0025 | 0.0025 | 0.0025 | 0.0026 | 0.0028 | 0.0031 | 80% |
| B–O | 1.439 | 1 | 0.0025 | 0.0025 | 0.0026 | 0.0027 | 0.0029 | 0.0032 | 77% |
| B–O | 1.441 | 1 | 0.0025 | 0.0025 | 0.0026 | 0.0026 | 0.0028 | 0.0032 | 79% |
| B–O | 1.441 | 1 | 0.0025 | 0.0025 | 0.0026 | 0.0027 | 0.0029 | 0.0032 | 78% |
| B–O | 1.447 | 1 | 0.0026 | 0.0026 | 0.0026 | 0.0027 | 0.0029 | 0.0032 | 80% |
| B–O | 1.473 | 1 | 0.0028 | 0.0029 | 0.0029 | 0.0030 | 0.0034 | 0.0038 | 78% |
| B–O | 1.476 | 1 | 0.0030 | 0.0030 | 0.0031 | 0.0032 | 0.0036 | 0.0041 | 82% |
| B–O | 1.485 | 1 | 0.0030 | 0.0030 | 0.0030 | 0.0032 | 0.0035 | 0.0040 | 75% |
| B–O | 1.489 | 1 | 0.0030 | 0.0030 | 0.0031 | 0.0032 | 0.0036 | 0.0042 | 77% |
| B–O | 1.508 | 1 | 0.0032 | 0.0032 | 0.0033 | 0.0035 | 0.0039 | 0.0046 | 76% |
| B–O | 1.524 | 1 | 0.0034 | 0.0034 | 0.0035 | 0.0037 | 0.0043 | 0.0051 | 73% |
| B–O | 1.531 | 1 | 0.0035 | 0.0035 | 0.0036 | 0.0039 | 0.0045 | 0.0053 | 71% |
| B–O | 1.532 | 1 | 0.0034 | 0.0034 | 0.0035 | 0.0038 | 0.0044 | 0.0052 | 72% |
| B–O | 1.557 | 1 | 0.0038 | 0.0038 | 0.0040 | 0.0043 | 0.0052 | 0.0062 | 69% |
| B–O | 1.560 | 1 | 0.0038 | 0.0038 | 0.0040 | 0.0044 | 0.0052 | 0.0063 | 71% |
| Mn–O | 1.786 | 1 | 0.0021 | 0.0021 | 0.0022 | 0.0025 | 0.0030 | 0.0036 | 79% |
| Mn–O | 1.913 | 1 | 0.0025 | 0.0025 | 0.0027 | 0.0031 | 0.0039 | 0.0048 | 75% |
| Mn–O | 1.914 | 1 | 0.0026 | 0.0026 | 0.0028 | 0.0033 | 0.0042 | 0.0052 | 73% |
| Mn–O | 1.999 | 1 | 0.0031 | 0.0032 | 0.0037 | 0.0044 | 0.0059 | 0.0074 | 65% |
| Mn–O | 2.046 | 1 | 0.0033 | 0.0034 | 0.0040 | 0.0049 | 0.0066 | 0.0084 | 60% |
| Mn–O | 2.048 | 1 | 0.0035 | 0.0037 | 0.0045 | 0.0056 | 0.0077 | 0.0098 | 59% |
| Ag–O | 2.306 | 1 | 0.0031 | 0.0040 | 0.0057 | 0.0077 | 0.0109 | 0.0141 | 56% |
| Ag–O | 2.373 | 1 | 0.0036 | 0.0049 | 0.0075 | 0.0104 | 0.0149 | 0.0195 | 44% |
| Ag–O | 2.411 | 1 | 0.0037 | 0.0051 | 0.0078 | 0.0108 | 0.0154 | 0.0202 | 44% |
| Ag–O | 2.484 | 1 | 0.0042 | 0.0062 | 0.0098 | 0.0138 | 0.0201 | 0.0264 | 41% |
| Ag–O | 2.485 | 1 | 0.0045 | 0.0055 | 0.0080 | 0.0110 | 0.0157 | 0.0206 | 48% |
| Ag–O | 2.550 | 1 | 0.0051 | 0.0065 | 0.0097 | 0.0136 | 0.0196 | 0.0257 | 41% |
| Ag–O | 2.551 | 1 | 0.0053 | 0.0066 | 0.0100 | 0.0140 | 0.0202 | 0.0266 | 52% |
| Ag–O | 2.587 | 1 | 0.0044 | 0.0069 | 0.0113 | 0.0161 | 0.0234 | 0.0309 | 23% |
| Ag–O | 2.592 | 1 | 0.0054 | 0.0078 | 0.0127 | 0.0180 | 0.0263 | 0.0348 | 31% |
| Ag–O | 2.633 | 1 | 0.0055 | 0.0092 | 0.0156 | 0.0225 | 0.0330 | 0.0436 | 33% |
| Ag–O | 2.731 | 1 | 0.0048 | 0.0089 | 0.0154 | 0.0222 | 0.0326 | 0.0431 | 21% |
| Ag–O | 2.743 | 1 | 0.0047 | 0.0089 | 0.0154 | 0.0222 | 0.0326 | 0.0431 | 15% |
| Ag–O | 2.750 | 1 | 0.0058 | 0.0124 | 0.0222 | 0.0324 | 0.0478 | 0.0634 | 16% |
| Ag–O | 2.794 | 1 | 0.0047 | 0.0078 | 0.0130 | 0.0186 | 0.0272 | 0.0359 | 15% |
| Ag–O | 2.838 | 1 | 0.0083 | 0.0172 | 0.0312 | 0.0457 | 0.0679 | 0.0901 | 11% |
| Ag–O | 2.853 | 1 | 0.0060 | 0.0085 | 0.0138 | 0.0197 | 0.0287 | 0.0379 | 27% |
| Ag–O | 3.026 | 1 | 0.0065 | 0.0107 | 0.0181 | 0.0261 | 0.0384 | 0.0509 | 24% |
| Ag–O | 3.097 | 1 | 0.0055 | 0.0082 | 0.0134 | 0.0190 | 0.0278 | 0.0367 | 15% |

Where a shell is narrow, a measurement sees its thermal σ² and the static variance of its lengths added together. By kind, and split at any gap of over 0.2 Å, these are:

| Pair | Contacts in the primitive cell | Mean length (Å) | Static variance (Å²) | Thermal σ² at 20 K (Å²) | At 300 K | Range of lengths (Å) | Range of σ² at 300 K |
| --- | --- | --- | --- | --- | --- | --- | --- |
| B–O | 41 | 1.416 | 0.0042 | 0.0024 | 0.0026 | 1.339 to 1.560 | 0.0020 to 0.0044 |
| Mn–O | 6 | 1.951 | 0.0085 | 0.0028 | 0.0040 | 1.786 to 2.048 | 0.0025 to 0.0056 |
| Ag–O | 18 | 2.656 | 0.0443 | 0.0051 | 0.0191 | 2.306 to 3.097 | 0.0077 to 0.0457 |

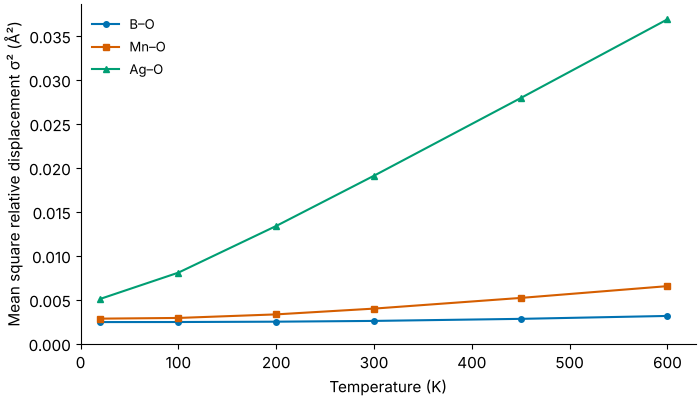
The mean σ² of each kind of near contact in S2. A stiff bond has a small value that rises slowly.

#### Pair distribution

Every pair within 13.5 Å adds a Gaussian of variance σ² at its distance. With ρᵢⱼ(r) the pairs of two elements per Å and per atom, each counted from both of its atoms, ρ the atoms per Å³ and w an element's weight, G(r) = Σ wᵢ·wⱼ·ρᵢⱼ(r)/(⟨w⟩²·r) − 4πr·ρ. Here ρ = 1/9.917. For X-rays w is taken as the atomic number, and for neutrons it is the natural element's scattering length in pymatgen's table. That length is negative for Mn, whose pairs with the other elements give negative peaks. At 300 K, in 1/Å²:

| r (Å) | X-rays | neutrons |
| --- | --- | --- |
| 1.20 | −1.51 | −1.50 |
| 1.30 | −0.20 | 1.92 |
| 1.40 | 1.74 | 6.91 |
| 1.50 | −0.41 | 1.79 |
| 1.60 | −1.65 | −1.09 |
| 1.70 | −2.00 | −2.14 |
| 1.80 | −1.63 | −2.51 |
| 1.90 | −1.29 | −2.79 |
| 2.00 | −1.38 | −2.93 |
| 2.10 | −2.01 | −2.84 |
| 2.20 | −1.89 | −2.00 |
| 2.30 | 1.02 | 1.97 |
| 2.40 | 3.08 | 4.78 |
| 2.50 | 1.73 | 1.44 |
| 2.60 | 0.25 | −1.58 |
| 2.70 | −0.65 | −1.67 |
| 2.80 | −0.72 | −0.70 |
| 2.90 | −0.45 | −0.55 |
| 3.00 | −0.19 | −0.67 |
| 3.10 | −0.22 | −0.02 |
| 3.20 | −0.76 | 0.47 |
| 3.30 | −1.13 | 0.54 |
| 3.40 | −0.83 | 0.57 |
| 3.50 | −0.24 | 0.34 |
| 3.60 | 0.22 | 0.91 |
| 3.70 | 0.27 | 1.17 |
| 3.80 | −0.30 | 0.35 |
| 3.90 | −0.23 | −0.17 |
| 4.00 | −0.28 | −0.65 |
| 4.10 | −0.51 | −0.51 |
| 4.20 | −0.53 | −0.60 |
| 4.30 | −0.13 | −1.01 |
| 4.40 | 0.54 | −0.77 |
| 4.50 | 0.88 | −0.02 |
| 4.60 | 1.17 | 1.09 |
| 4.70 | 0.86 | 1.13 |
| 4.80 | 0.09 | 0.17 |
| 4.90 | −0.40 | −0.26 |
| 5.00 | −0.71 | −0.60 |
| 5.10 | −0.62 | −0.90 |
| 5.20 | −0.08 | −0.72 |
| 5.30 | 0.29 | −0.47 |
| 5.40 | 0.35 | −0.15 |
| 5.50 | 0.81 | 0.40 |
| 5.60 | 1.54 | 1.03 |
| 5.70 | 1.93 | 1.46 |
| 5.80 | 1.82 | 1.35 |
| 5.90 | 1.49 | 0.76 |
| 6.00 | 1.21 | 0.02 |
| 6.10 | 0.85 | −0.57 |
| 6.20 | 0.15 | −0.57 |
| 6.30 | −0.72 | −0.26 |
| 6.40 | −0.94 | 0.13 |
| 6.50 | −0.62 | 0.24 |
| 6.60 | −0.39 | 0.37 |
| 6.70 | −0.60 | 0.51 |
| 6.80 | −1.04 | 0.37 |
| 6.90 | −1.56 | −0.14 |
| 7.00 | −1.86 | −0.62 |
| 7.10 | −1.72 | −0.86 |
| 7.20 | −1.23 | −0.78 |
| 7.30 | −0.59 | −0.51 |
| 7.40 | −0.04 | −0.15 |
| 7.50 | 0.01 | 0.09 |
| 7.60 | −0.08 | 0.26 |
| 7.70 | 0.09 | 0.57 |
| 7.80 | 0.37 | 0.70 |
| 7.90 | 0.37 | 0.57 |
| 8.00 | 0.06 | 0.40 |

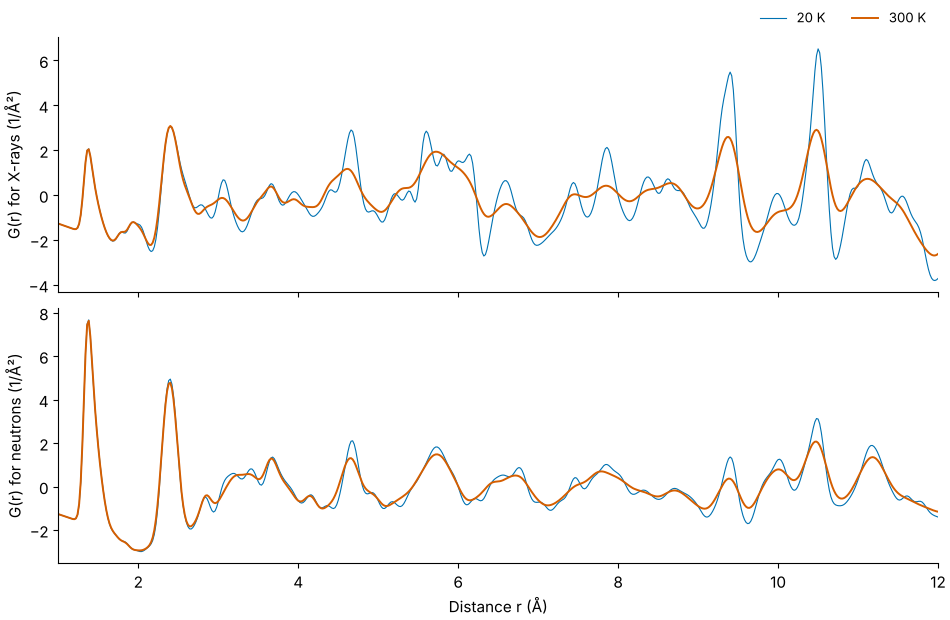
The reduced pair distribution function of S2 at 20 and 300 K, weighted for X-rays and for neutrons. The peaks' widths come from harmonic vibration alone, with no instrument's blur.

#### Kinetic energies and isotopes

An atom's kinetic energy K is half of its share of every mode's energy, and its mean force constant is its mass times its mean square angular frequency. K exceeds the classical 3kT/2 by an amount that, when hot, goes as the force constant over the mass, so among one element's sites the stiffest draws the heavy isotopes most. Modes too soft to count elsewhere are given their classical energy here. For a nominal isotope one unit heavier than the element's mean mass m, whether or not it has one, ln β = (K/kT − 3/2)/(m + 1), to first order in the mass. For the first site below at 300 K that is (84.505/25.852 − 1.5)/(10.81 + 1) = 149.77×10⁻³. Between two phases at equilibrium the difference of their 1000 ln β is the vibrational part of the fractionation, per thousand. In the heaviest elements the nucleus's size matters more.

| Element | Atoms | Nearest neighbour (Å) | K at 20 K (meV) | K at 300 K | K at 600 K | Force constant (N/m) | 1000 ln β at 300 K | At 600 K |
| --- | --- | --- | --- | --- | --- | --- | --- | --- |
| B | 1 | 1.428 | 79.569 | 84.505 | 105.541 | 527 | 149.77 | 45.83 |
| B | 1 | 1.428 | 76.864 | 82.255 | 104.045 | 498 | 142.40 | 43.38 |
| B | 1 | 1.419 | 79.267 | 84.314 | 105.517 | 528 | 149.14 | 45.79 |
| B | 1 | 1.363 | 85.049 | 90.934 | 111.220 | 659 | 170.83 | 55.13 |
| B | 1 | 1.421 | 80.037 | 84.947 | 105.897 | 535 | 151.22 | 46.41 |
| B | 1 | 1.432 | 79.019 | 84.108 | 105.317 | 523 | 148.47 | 45.46 |
| B | 1 | 1.351 | 85.529 | 91.256 | 111.499 | 667 | 171.88 | 55.59 |
| B | 1 | 1.350 | 86.161 | 91.873 | 112.037 | 679 | 173.91 | 56.47 |
| B | 1 | 1.339 | 86.020 | 91.829 | 112.001 | 679 | 173.76 | 56.41 |
| B | 1 | 1.352 | 86.258 | 92.070 | 112.236 | 684 | 174.55 | 56.79 |
| B | 1 | 1.348 | 86.369 | 92.109 | 112.224 | 684 | 174.68 | 56.77 |
| B | 1 | 1.349 | 86.170 | 91.934 | 112.095 | 681 | 174.10 | 56.56 |
| O | 1 | 1.358 | 55.785 | 66.935 | 94.590 | 475 | 64.07 | 19.38 |
| O | 1 | 1.368 | 55.267 | 66.683 | 94.431 | 470 | 63.50 | 19.20 |
| O | 1 | 1.365 | 55.648 | 67.004 | 94.717 | 479 | 64.23 | 19.52 |
| O | 1 | 1.351 | 53.491 | 65.971 | 94.228 | 469 | 61.88 | 18.97 |
| O | 1 | 1.355 | 55.666 | 66.915 | 94.633 | 477 | 64.03 | 19.43 |
| O | 1 | 1.363 | 54.336 | 67.110 | 94.979 | 490 | 64.47 | 19.82 |
| O | 1 | 1.352 | 56.042 | 67.384 | 95.063 | 492 | 65.09 | 19.92 |
| O | 1 | 1.348 | 55.584 | 67.063 | 94.867 | 486 | 64.36 | 19.70 |
| O | 1 | 1.349 | 54.802 | 66.421 | 94.387 | 471 | 62.90 | 19.15 |
| O | 1 | 1.368 | 53.844 | 66.207 | 94.454 | 477 | 62.41 | 19.23 |
| O | 1 | 1.350 | 55.773 | 67.155 | 94.907 | 487 | 64.57 | 19.74 |
| O | 1 | 1.339 | 55.296 | 66.762 | 94.660 | 481 | 63.68 | 19.46 |
| O | 1 | 1.485 | 54.000 | 63.554 | 91.752 | 382 | 56.38 | 16.15 |
| O | 1 | 1.380 | 53.820 | 64.050 | 92.344 | 404 | 57.51 | 16.82 |
| O | 1 | 1.508 | 53.415 | 62.527 | 90.923 | 356 | 54.04 | 15.21 |
| O | 1 | 1.473 | 54.181 | 63.470 | 91.637 | 378 | 56.19 | 16.02 |
| O | 1 | 1.531 | 53.539 | 62.604 | 90.967 | 357 | 54.22 | 15.26 |
| O | 1 | 1.476 | 46.230 | 58.463 | 88.619 | 294 | 44.79 | 12.59 |
| O | 1 | 1.359 | 51.190 | 65.220 | 94.249 | 480 | 60.17 | 18.99 |
| O | 1 | 1.362 | 49.047 | 64.355 | 93.865 | 472 | 58.20 | 18.56 |
| O | 1 | 1.357 | 49.199 | 64.280 | 93.747 | 467 | 58.03 | 18.42 |
| Mn | 1 | 1.786 | 29.229 | 47.819 | 82.462 | 442 | 6.25 | 1.70 |
| Ag | 1 | 2.373 | 7.774 | 39.434 | 77.891 | 58 | 0.23 | 0.06 |
| Ag | 1 | 2.306 | 8.410 | 39.545 | 77.947 | 68 | 0.27 | 0.07 |

### Limits

As a test, six supercells were drawn from the harmonic phonons' own distribution of displacements, with zero-point motion. This is the rms force that the harmonic constants miss in them, as a share of the whole, at the first of 100, 300 and 600 K where it passes 40%. The test's supercell is smaller than the phonons', and has harmonic constants of its own. A large share need not shift an element's mean frequency much.

| T (K) | All atoms of S2 | B | O | Mn | Ag |
| --- | --- | --- | --- | --- | --- |
| 600 | 29% | 27% | 31% | 23% | 54% |

The motion is harmonic, so the peaks are symmetric. These values have no error bar of their own. The potential has no spins, so magnetic order, its heat capacity and its coupling to the lattice are left out. For Ag in S2 54% of the rms force isn't harmonic at 600 K, so that element's motion is rough from there. No separate long-range electric term is added to the phonons, so the splitting of longitudinal from transverse optical modes is missing at Γ and rough near it. Neutrons are strongly absorbed by natural B, and that absorption is left out.

## Optical properties of MnAg2B12O21 in polymorph S2

It is one ordered structure, in space group P1.

#### Set-up

The cell has 36 atoms, and these vectors in Å, which fix the axes x, y and z and all fractional coordinates: a₁ = (4.6666, -0.0043, 0.0030); a₂ = (-0.1278, 9.2698, -0.0033); a₃ = (0.0008, -4.6271, 8.2009). The ground state is that of r²SCAN+rVV10 in VASP, at 600 eV on a 4×2×2 mesh, with 215 valence electrons. A Hubbard U − J of 1.6 eV on the d shell of Mn is added, as calculated in VASP for this composition, chosen within the range tried to match HSE06's moment, and the structure is kept as it was relaxed, without a U and with the relaxation's own spins. The spins are parallel, as in the relaxation, which need not be the lowest order.

(This output is printed above, under “Charges and bonding of MnAg2B12O21 in polymorph S2”.)

Its density was then held while many empty bands were found on other meshes. ε₂ is the sum of the squared dipoles of all the vertical transitions at each energy, broadened by Gaussians of 0.1 eV, since tetrahedra need too much memory in so large a cell. This treats electrons and holes as independent, so it has no excitons, no local fields and no transitions that need a phonon. These are the optical run's main settings.

```
ENCUT = 600
NBANDS = 221
ISMEAR = 0
SIGMA = 0.1
ISPIN = 2
LDAU = True
LDAUL = -1 -1 2 -1
LDAUU = 0.0 0.0 1.6 0.0
METAGGA = R2SCAN
LUSE_VDW = True
BPARAM = 11.95
CPARAM = 0.0093
ICHARG = 11
LOPTICS = True
OMEGAMAX = 120
NEDOS = 12001
CSHIFT = 1e-06
```

#### Convergence

On the 4×2×2 mesh VASP's real part begins with the static tensor:

```
  frequency dependent      REAL DIELECTRIC FUNCTION (independent particle, no local field effects) density-density
     E(ev)        X           Y           Z
    0.000000    2.809306    3.502736    3.566001
```

On the 6×3×3 mesh VASP's real part begins with the static tensor:

```
  frequency dependent      REAL DIELECTRIC FUNCTION (independent particle, no local field effects) density-density
     E(ev)        X           Y           Z
    0.000000    2.809726    3.502894    3.561405
```

| Mesh | Distinct points | Bands | Complete to (eV) | Least direct gap (eV) | ε₁(0) along x | Along y | Along z | Mean |
| --- | --- | --- | --- | --- | --- | --- | --- | --- |
| 4×2×2 | 12 | 224 | 24.89 | 0.875 | 2.809 | 3.502 | 3.565 | 3.292 |
| 6×3×3 | 28 | 224 | 24.75 | 0.879 | 2.809 | 3.502 | 3.559 | 3.290 |

A run is complete up to its top band's lowest level, measured from the valence top. VASP rounds the number of bands up to suit its processors, so two meshes can have unlike numbers. The finer mesh is the one used from here on. As a check, the static limit was also summed directly from the dipoles at the mesh's points, as ε = 1 + (8π e²/V) Σ w r²/ΔE, where r² is the squared dipole as a mean over x, y and z, with e² = 14.400 eV Å, V = 354.68 Å³ and w each point's weight with its spins. That gives 3.290, against 3.291 from VASP. Up to 22 eV, where both runs are complete, this sum is 3.127 on the coarser mesh and 3.125 on the finer. The table shows how this sum and the oscillator strengths build up with the transitions' energy.

| Up to (eV) | ε₁(0) so far | Electrons' worth of strength |
| --- | --- | --- |
| 1 | 1.089 | 0.02 |
| 2 | 1.177 | 0.07 |
| 3 | 1.265 | 0.20 |
| 4 | 1.422 | 0.68 |
| 5 | 1.546 | 1.32 |
| 6 | 1.635 | 1.99 |
| 7 | 1.700 | 2.71 |
| 8 | 1.797 | 4.14 |
| 10 | 2.121 | 10.83 |
| 12 | 2.346 | 17.78 |
| 14 | 2.538 | 26.11 |
| 16 | 2.716 | 36.41 |
| 18 | 2.889 | 49.31 |
| 20 | 3.031 | 62.39 |
| 22 | 3.125 | 73.03 |
| 24 | 3.189 | 81.69 |
| 26 | 3.234 | 88.89 |
| 28 | 3.259 | 93.53 |
| 30 | 3.271 | 96.05 |
| all | 3.290 | 104.22 |

A complete set of bands would give about the cell's 215 electrons, so 111 are missing, all in transitions above 24.75 eV. One electron's strength at the energy ΔE adds (4π e² ħ²/mV)/ΔE² = 3.89 eV²/ΔE² to the static permittivity. So the permittivity here is too low, by at most 111 × 3.89/24.75² = 0.70, and by less as far as those transitions lie higher.

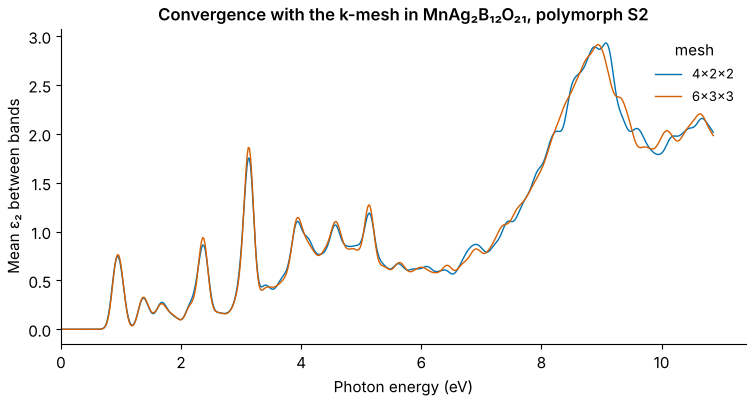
The mean ε₂ of transitions between bands on each k-mesh, as calculated, with no shift and no further smoothing.

#### The gap

The band edges were sought on the finer mesh and in a further run at the held density, at Γ and at the points where the band edges lay without a U. These are VASP's levels in eV round the gap, where the edges and the least direct gap lie.

```
 spin component 1
 k-point     2 :       0.2000    0.3333    0.3333
  band No.  band energies     occupation
    108       2.5963      1.00000
    109       2.7496      1.00000
    110       3.6352      0.00000
    111       4.4032      0.00000
 spin component 1
 k-point     3 :       0.0000    0.0000    0.0000
  band No.  band energies     occupation
    108       2.6413      1.00000
    109       2.6800      1.00000
    110       3.5994      0.00000
    111       4.3724      0.00000
 spin component 1
 k-point     1 :      -0.1667   -0.3333    0.3333
  band No.  band energies     occupation
    108       2.6108      1.00000
    109       2.7339      1.00000
    110       3.6133      0.00000
    111       4.3961      0.00000
```

So r²SCAN+rVV10+U has the valence top at (0.2, 0.333, 0.333), spin 1 and the conduction bottom at Γ, spin 1, and its gap is 3.5994 − 2.7496 = 0.850 eV. The least direct gap is 0.879 eV, at (-0.167, -0.333, 0.333), spin 1.

A semilocal functional tends to make gaps too narrow, so the levels were calculated again in the hybrid HSE06, with no U. A gap needs fewer k-points than a spectrum does. It was run at 500 eV on a 3×2×2 mesh, with the points where the band edges lay without a U added at no weight where the mesh lacks them. r²SCAN+U was run first with the same settings and no rVV10, to give the starting orbitals and a gap to compare with.

```
 spin component 1
 k-point     1 :       0.0000    0.0000    0.0000
  band No.  band energies     occupation
    108       2.6481      1.00000
    109       2.6867      1.00000
    110       3.6090      0.00000
    111       4.3841      0.00000
 k-point     2 :       0.3333    0.0000    0.0000
  band No.  band energies     occupation
    108       2.6603      1.00000
    109       2.6931      1.00000
    110       3.6422      0.00000
    111       4.4066      0.00000
 k-point     3 :       0.0000    0.5000    0.0000
  band No.  band energies     occupation
    108       2.6218      1.00000
    109       2.7232      1.00000
    110       3.6391      0.00000
    111       4.4149      0.00000
 k-point     4 :       0.3333    0.5000    0.0000
  band No.  band energies     occupation
    108       2.6318      1.00000
    109       2.7302      1.00000
    110       3.6517      0.00000
    111       4.4083      0.00000
 k-point     5 :       0.0000    0.0000    0.5000
  band No.  band energies     occupation
    108       2.6567      1.00000
    109       2.7332      1.00000
    110       3.6414      0.00000
    111       4.4082      0.00000
 k-point     6 :       0.3333    0.0000    0.5000
  band No.  band energies     occupation
    108       2.6595      1.00000
    109       2.7190      1.00000
    110       3.6359      0.00000
    111       4.4096      0.00000
 k-point     7 :       0.0000    0.5000    0.5000
  band No.  band energies     occupation
    108       2.5940      1.00000
    109       2.7507      1.00000
    110       3.6290      0.00000
    111       4.4111      0.00000
 k-point     8 :       0.3333    0.5000    0.5000
  band No.  band energies     occupation
    108       2.6193      1.00000
    109       2.7436      1.00000
    110       3.6314      0.00000
    111       4.4144      0.00000
 k-point     9 :       0.2000    0.3333    0.3333
  band No.  band energies     occupation
    108       2.6032      1.00000
    109       2.7558      1.00000
    110       3.6442      0.00000
    111       4.4144      0.00000
 spin component 2
 k-point     1 :       0.0000    0.0000    0.0000
  band No.  band energies     occupation
    105       2.6427      1.00000
    106       2.6853      1.00000
    107       4.8629      0.00000
    108       5.1276      0.00000
 k-point     2 :       0.3333    0.0000    0.0000
  band No.  band energies     occupation
    105       2.6510      1.00000
    106       2.6812      1.00000
    107       4.9066      0.00000
    108       5.1404      0.00000
 k-point     3 :       0.0000    0.5000    0.0000
  band No.  band energies     occupation
    105       2.6203      1.00000
    106       2.7179      1.00000
    107       4.8665      0.00000
    108       5.1336      0.00000
 k-point     4 :       0.3333    0.5000    0.0000
  band No.  band energies     occupation
    105       2.6275      1.00000
    106       2.7237      1.00000
    107       4.9057      0.00000
    108       5.1427      0.00000
 k-point     5 :       0.0000    0.0000    0.5000
  band No.  band energies     occupation
    105       2.6460      1.00000
    106       2.7269      1.00000
    107       4.8713      0.00000
    108       5.1308      0.00000
 k-point     6 :       0.3333    0.0000    0.5000
  band No.  band energies     occupation
    105       2.6501      1.00000
    106       2.7062      1.00000
    107       4.9073      0.00000
    108       5.1414      0.00000
 k-point     7 :       0.0000    0.5000    0.5000
  band No.  band energies     occupation
    105       2.5870      1.00000
    106       2.7429      1.00000
    107       4.8679      0.00000
    108       5.1301      0.00000
 k-point     8 :       0.3333    0.5000    0.5000
  band No.  band energies     occupation
    105       2.6099      1.00000
    106       2.7347      1.00000
    107       4.9093      0.00000
    108       5.1416      0.00000
 k-point     9 :       0.2000    0.3333    0.3333
  band No.  band energies     occupation
    105       2.6006      1.00000
    106       2.7491      1.00000
    107       4.8885      0.00000
    108       5.1396      0.00000
```

Its gap is 3.6090 − 2.7558 = 0.853 eV, and its least direct gap among these few points 0.878 eV. The hybrid then took these settings and cycles.

```
ENCUT = 500
NBANDS = 120
ISPIN = 2
GGA = PE
LHFCALC = True
HFSCREEN = 0.20787
PRECFOCK = Fast
```

```
       N       E                     dE             d eps       ncg     rms          rms(c)
DAV:   1    -0.327966205575E+03   -0.32797E+03   -0.28914E+00  6712   0.167E+01    0.149E+00
DAV:   2    -0.327962882002E+03    0.33236E-02   -0.20471E-01  8072   0.823E+00    0.977E-01
DAV:   3    -0.327956009693E+03    0.68723E-02   -0.40920E-02  8352   0.327E+00    0.672E-01
DAV:   4    -0.327952353882E+03    0.36558E-02   -0.15623E-02  7936   0.133E+00    0.376E-01
DAV:   5    -0.327951988156E+03    0.36573E-03   -0.41251E-03  5984   0.737E-01    0.242E-01
DAV:   6    -0.327951842903E+03    0.14525E-03   -0.14891E-03  3424   0.481E-01    0.180E-01
DAV:   7    -0.327951680315E+03    0.16259E-03   -0.48458E-04  2688   0.361E-01
   1 F= -.32795168E+03 E0= -.32795168E+03  d E =-.364957E-45  mag=     3.0000
```

These are its levels at every point that was run.

```
 spin component 1
 k-point     1 :       0.0000    0.0000    0.0000
  band No.  band energies     occupation
    108       1.5993      1.00000
    109       1.6396      1.00000
    110       3.8964      0.00000
    111       4.6904      0.00000
 k-point     2 :       0.3333    0.0000    0.0000
  band No.  band energies     occupation
    108       1.6103      1.00000
    109       1.6452      1.00000
    110       3.9360      0.00000
    111       4.7176      0.00000
 k-point     3 :       0.0000    0.5000    0.0000
  band No.  band energies     occupation
    108       1.5706      1.00000
    109       1.6827      1.00000
    110       3.9220      0.00000
    111       4.7239      0.00000
 k-point     4 :       0.3333    0.5000    0.0000
  band No.  band energies     occupation
    108       1.5801      1.00000
    109       1.6867      1.00000
    110       3.9448      0.00000
    111       4.7198      0.00000
 k-point     5 :       0.0000    0.0000    0.5000
  band No.  band energies     occupation
    108       1.6077      1.00000
    109       1.6902      1.00000
    110       3.9369      0.00000
    111       4.7142      0.00000
 k-point     6 :       0.3333    0.0000    0.5000
  band No.  band energies     occupation
    108       1.6092      1.00000
    109       1.6735      1.00000
    110       3.9338      0.00000
    111       4.7206      0.00000
 k-point     7 :       0.0000    0.5000    0.5000
  band No.  band energies     occupation
    108       1.5377      1.00000
    109       1.7071      1.00000
    110       3.9220      0.00000
    111       4.7182      0.00000
 k-point     8 :       0.3333    0.5000    0.5000
  band No.  band energies     occupation
    108       1.5684      1.00000
    109       1.6983      1.00000
    110       3.9292      0.00000
    111       4.7246      0.00000
 k-point     9 :       0.2000    0.3333    0.3333
  band No.  band energies     occupation
    108       1.5507      1.00000
    109       1.7170      1.00000
    110       3.9348      0.00000
    111       4.7218      0.00000
 spin component 2
 k-point     1 :       0.0000    0.0000    0.0000
  band No.  band energies     occupation
    105       1.5948      1.00000
    106       1.6406      1.00000
    107       5.1439      0.00000
    108       5.3939      0.00000
 k-point     2 :       0.3333    0.0000    0.0000
  band No.  band energies     occupation
    105       1.6024      1.00000
    106       1.6342      1.00000
    107       5.1874      0.00000
    108       5.4092      0.00000
 k-point     3 :       0.0000    0.5000    0.0000
  band No.  band energies     occupation
    105       1.5675      1.00000
    106       1.6779      1.00000
    107       5.1467      0.00000
    108       5.3984      0.00000
 k-point     4 :       0.3333    0.5000    0.0000
  band No.  band energies     occupation
    105       1.5768      1.00000
    106       1.6834      1.00000
    107       5.1862      0.00000
    108       5.4086      0.00000
 k-point     5 :       0.0000    0.0000    0.5000
  band No.  band energies     occupation
    105       1.6002      1.00000
    106       1.6866      1.00000
    107       5.1513      0.00000
    108       5.3976      0.00000
 k-point     6 :       0.3333    0.0000    0.5000
  band No.  band energies     occupation
    105       1.6025      1.00000
    106       1.6643      1.00000
    107       5.1870      0.00000
    108       5.4094      0.00000
 k-point     7 :       0.0000    0.5000    0.5000
  band No.  band energies     occupation
    105       1.5316      1.00000
    106       1.7022      1.00000
    107       5.1483      0.00000
    108       5.3933      0.00000
 k-point     8 :       0.3333    0.5000    0.5000
  band No.  band energies     occupation
    105       1.5607      1.00000
    106       1.6937      1.00000
    107       5.1891      0.00000
    108       5.4080      0.00000
 k-point     9 :       0.2000    0.3333    0.3333
  band No.  band energies     occupation
    105       1.5486      1.00000
    106       1.7132      1.00000
    107       5.1682      0.00000
    108       5.4053      0.00000
```

The valence top lies at (0.2, 0.333, 0.333) in spin 1 and the conduction bottom at Γ in spin 1, so the gap is 3.8964 − 1.7170 = 2.179 eV. Among these points the least direct gap is 2.215 eV, at (0, 0.5, 0.5). At the same settings the hybrid thus changes the gap by +1.326 eV. Those settings, with no rVV10, a lower cutoff and fewer points, take the gap from r²SCAN+rVV10+U's 0.850 to 0.853 eV, which no error bar here covers. Against the gap of the spectrum's own bands, HSE06's lies 2.1794 − 0.8498 = 1.3296 eV higher. Moving all their empty levels up by that puts their least direct gap at 0.879 + 1.330 = 2.21 eV.

These are the gaps within each spin, from the levels of those two runs.

| Spin | r²SCAN+U (eV) | HSE06 (eV) | Change |
| --- | --- | --- | --- |
| 1 | 0.853 | 2.179 | +1.326 |
| 2 | 2.114 | 3.431 | +1.317 |

For an error bar both were run again on a 2×1×1 mesh. First r²SCAN+U, then HSE06:

```
 spin component 1
 k-point     3 :       0.2000    0.3333    0.3333
  band No.  band energies     occupation
    108       2.5951      1.00000
    109       2.7480      1.00000
    110       3.6511      0.00000
    111       4.4255      0.00000
 spin component 1
 k-point     1 :       0.0000    0.0000    0.0000
  band No.  band energies     occupation
    108       2.6401      1.00000
    109       2.6787      1.00000
    110       3.6158      0.00000
    111       4.3952      0.00000
```

```
 spin component 1
 k-point     3 :       0.2000    0.3333    0.3333
  band No.  band energies     occupation
    108       1.5579      1.00000
    109       1.7252      1.00000
    110       3.9359      0.00000
    111       4.7268      0.00000
 spin component 1
 k-point     1 :       0.0000    0.0000    0.0000
  band No.  band energies     occupation
    108       1.5883      1.00000
    109       1.6287      1.00000
    110       3.9184      0.00000
    111       4.7127      0.00000
```

Here the gaps are 3.6158 − 2.7480 = 0.868 eV and 3.9184 − 1.7252 = 2.193 eV, so the hybrid's change is +1.325 eV. HSE06's gaps on the two meshes differ by |2.1794 − 2.1932| = 0.0138 eV.

Heavy atoms' orbitals make up part of the band edges, but the run with spin–orbit coupling gave no result, because the electrons didn't settle.

#### Which transitions are allowed

A transition's oscillator strength along an axis is f = ΔE |r|² / (ħ²/2m), with r the dipole between its two states, read from VASP's file WAVEDER. It is added up over degenerate levels, for one spin. ħ²/2m is 3.810 eV Å². Here and below, physical constants are CODATA's. V1 is the highest filled band and C1 the lowest empty one. Here a transition counts as allowed if f reaches 0.05 along some axis, as forbidden if it stays under 0.001, and as weak in between. These are the lowest at the points of the further run, among those from at most the 11 highest filled bands to at most the 7 lowest empty ones, with r²SCAN+rVV10+U's own energies.

At (-0.167, -0.333, 0.333):

| ΔE (eV) | Spin | From | To | r² along x, y, z (Å²) | f along x | f along y | f along z | Kind |
| --- | --- | --- | --- | --- | --- | --- | --- | --- |
| 0.879 | 1 | V1 (Ag d 75% and O p 22%) | C1 (Mn d 56% and O p 40%) | 0.0002, 0.0369, 0.0478 | 0.0000 | 0.0085 | 0.0110 | weak |
| 1.003 | 1 | V2 (Ag d 77% and O p 20%) | C1 (Mn d 56% and O p 40%) | 0.0461, 0.0600, 0.2063 | 0.0121 | 0.0158 | 0.0543 | allowed |
| 1.340 | 1 | V3 (Ag d 78% and O p 19%) | C1 (Mn d 56% and O p 40%) | 0.0021, 0.0264, 0.0934 | 0.0007 | 0.0093 | 0.0328 | weak |
| 1.443 | 1 | V4 (Ag d 74% and O p 23%) | C1 (Mn d 56% and O p 40%) | 0.0076, 0.0074, 0.0661 | 0.0029 | 0.0028 | 0.0250 | weak |
| 1.561 | 1 | V5 (Ag d 82% and O p 16%) | C1 (Mn d 56% and O p 40%) | 0.0068, 0.0228, 0.0216 | 0.0028 | 0.0094 | 0.0088 | weak |
| 1.649 | 1 | V6 (Ag d 84% and O p 14%) | C1 (Mn d 56% and O p 40%) | 0.0003, 0.0039, 0.0094 | 0.0001 | 0.0017 | 0.0041 | weak |
| 1.662 | 1 | V1 (Ag d 75% and O p 22%) | C2 (Mn d 52% and O p 43%) | 0.0026, 0.0385, 0.0104 | 0.0011 | 0.0168 | 0.0045 | weak |
| 1.680 | 1 | V7 (Ag d 84% and O p 14%) | C1 (Mn d 56% and O p 40%) | 0.0020, 0.0026, 0.0080 | 0.0009 | 0.0011 | 0.0035 | weak |
| 1.785 | 1 | V2 (Ag d 77% and O p 20%) | C2 (Mn d 52% and O p 43%) | 0.0002, 0.0070, 0.0017 | 0.0001 | 0.0033 | 0.0008 | weak |
| 1.833 | 1 | V8 (Ag d 86% and O p 12%) | C1 (Mn d 56% and O p 40%) | 0.0006, 0.0018, 0.0325 | 0.0003 | 0.0009 | 0.0156 | weak |
| 1.906 | 1 | V9 (Ag d 90%) | C1 (Mn d 56% and O p 40%) | 0.0005, 0.0024, 0.0084 | 0.0003 | 0.0012 | 0.0042 | weak |
| 1.956 | 1 | V10 (Ag d 87% and O p 12%) | C1 (Mn d 56% and O p 40%) | 0.0014, 0.0007, 0.0059 | 0.0007 | 0.0004 | 0.0030 | weak |

At (0.2, 0.333, 0.333):

| ΔE (eV) | Spin | From | To | r² along x, y, z (Å²) | f along x | f along y | f along z | Kind |
| --- | --- | --- | --- | --- | --- | --- | --- | --- |
| 0.886 | 1 | V1 (Ag d 74% and O p 23%) | C1 (Mn d 55% and O p 40%) | 0.0057, 0.0348, 0.1436 | 0.0013 | 0.0081 | 0.0334 | weak |
| 1.039 | 1 | V2 (Ag d 77% and O p 19%) | C1 (Mn d 55% and O p 40%) | 0.0000, 0.0405, 0.0309 | 0.0000 | 0.0110 | 0.0084 | weak |
| 1.368 | 1 | V3 (Ag d 79% and O p 19%) | C1 (Mn d 55% and O p 40%) | 0.0021, 0.0523, 0.0472 | 0.0008 | 0.0188 | 0.0169 | weak |
| 1.473 | 1 | V4 (Ag d 75% and O p 23%) | C1 (Mn d 55% and O p 40%) | 0.0003, 0.0093, 0.0304 | 0.0001 | 0.0036 | 0.0117 | weak |
| 1.600 | 1 | V5 (Ag d 84% and O p 14%) | C1 (Mn d 55% and O p 40%) | 0.0048, 0.0062, 0.0089 | 0.0020 | 0.0026 | 0.0037 | weak |
| 1.654 | 1 | V1 (Ag d 74% and O p 23%) | C2 (Mn d 52% and O p 43%) | 0.0018, 0.0245, 0.0110 | 0.0008 | 0.0106 | 0.0047 | weak |
| 1.667 | 1 | V6 (Ag d 83% and O p 15%) | C1 (Mn d 55% and O p 40%) | 0.0021, 0.0006, 0.0043 | 0.0009 | 0.0003 | 0.0019 | weak |
| 1.698 | 1 | V7 (Ag d 86% and O p 13%) | C1 (Mn d 55% and O p 40%) | 0.0006, 0.0027, 0.0001 | 0.0003 | 0.0012 | 0.0001 | weak |
| 1.807 | 1 | V2 (Ag d 77% and O p 19%) | C2 (Mn d 52% and O p 43%) | 0.0010, 0.0056, 0.0085 | 0.0005 | 0.0027 | 0.0040 | weak |
| 1.865 | 1 | V8 (Ag d 89%) | C1 (Mn d 55% and O p 40%) | 0.0002, 0.0095, 0.0100 | 0.0001 | 0.0047 | 0.0049 | weak |
| 1.929 | 1 | V9 (Ag d 89%) | C1 (Mn d 55% and O p 40%) | 0.0001, 0.0010, 0.0084 | 0.0001 | 0.0005 | 0.0042 | weak |
| 1.974 | 1 | V10 (Ag d 88% and O p 10%) | C1 (Mn d 55% and O p 40%) | 0.0008, 0.0013, 0.0012 | 0.0004 | 0.0007 | 0.0006 | forbidden |

At Γ:

| ΔE (eV) | Spin | From | To | r² along x, y, z (Å²) | f along x | f along y | f along z | Kind |
| --- | --- | --- | --- | --- | --- | --- | --- | --- |
| 0.919 | 1 | V1 (Ag d 76% and O p 21%) | C1 (Mn d 55% and O p 39%) | 0.0336, 0.1824, 0.0470 | 0.0081 | 0.0440 | 0.0114 | weak |
| 0.958 | 1 | V2 (Ag d 77% and O p 20%) | C1 (Mn d 55% and O p 39%) | 0.0141, 0.0031, 0.1101 | 0.0035 | 0.0008 | 0.0277 | weak |
| 1.354 | 1 | V3 (Ag d 77% and O p 20%) | C1 (Mn d 55% and O p 39%) | 0.0045, 0.0405, 0.0113 | 0.0016 | 0.0144 | 0.0040 | weak |
| 1.438 | 1 | V4 (Ag d 74% and O p 23%) | C1 (Mn d 55% and O p 39%) | 0.0008, 0.0300, 0.0483 | 0.0003 | 0.0113 | 0.0182 | weak |
| 1.567 | 1 | V5 (Ag d 83% and O p 15%) | C1 (Mn d 55% and O p 39%) | 0.0001, 0.0058, 0.0002 | 0.0001 | 0.0024 | 0.0001 | weak |
| 1.621 | 1 | V6 (Ag d 83% and O p 16%) | C1 (Mn d 55% and O p 39%) | 0.0001, 0.0020, 0.0172 | 0.0001 | 0.0008 | 0.0073 | weak |
| 1.649 | 1 | V7 (Ag d 84% and O p 15%) | C1 (Mn d 55% and O p 39%) | 0.0001, 0.0177, 0.0079 | 0.0000 | 0.0077 | 0.0034 | weak |
| 1.692 | 1 | V1 (Ag d 76% and O p 21%) | C2 (Mn d 52% and O p 43%) | 0.0011, 0.0062, 0.0423 | 0.0005 | 0.0027 | 0.0188 | weak |
| 1.731 | 1 | V2 (Ag d 77% and O p 20%) | C2 (Mn d 52% and O p 43%) | 0.0000, 0.0618, 0.0007 | 0.0000 | 0.0281 | 0.0003 | weak |
| 1.814 | 1 | V8 (Ag d 87% and O p 12%) | C1 (Mn d 55% and O p 39%) | 0.0004, 0.0091, 0.0667 | 0.0002 | 0.0043 | 0.0317 | weak |
| 1.894 | 1 | V9 (Ag d 83% and O p 16%) | C1 (Mn d 55% and O p 39%) | 0.0017, 0.0004, 0.0003 | 0.0008 | 0.0002 | 0.0001 | forbidden |
| 1.968 | 1 | V10 (Ag d 90%) | C1 (Mn d 55% and O p 39%) | 0.0022, 0.0004, 0.0166 | 0.0011 | 0.0002 | 0.0086 | weak |

The lowest transition, at (-0.167, -0.333, 0.333), goes from Ag d 75% and O p 22% to Mn d 56% and O p 40%. It is weak, with f = 0.011 along z. The lowest allowed one at the points listed lies 0.124 eV higher, at (-0.167, -0.333, 0.333).

#### The spectrum

These are rows of VASP's imaginary part, every 0.1 eV and then every 0.5, on the 6×3×3 mesh, from just under the gap, before any shift.

```
  frequency dependent IMAGINARY DIELECTRIC FUNCTION (independent particle, no local field effects) density-density
     E(ev)      X         Y         Z
    0.600000    0.000005    0.000046    0.000099
    0.700000    0.000992    0.006854    0.014050
    0.800000    0.029310    0.159674    0.303581
    0.900000    0.174593    0.645692    1.162396
    1.000000    0.254204    0.565617    1.124118
    1.100000    0.078172    0.124695    0.308151
    1.200000    0.009419    0.034201    0.069405
    1.300000    0.042333    0.225929    0.392818
    1.400000    0.068748    0.306069    0.577553
    1.500000    0.048975    0.152804    0.349392
    1.600000    0.056043    0.240990    0.329554
    1.700000    0.062240    0.356284    0.351812
    1.800000    0.038919    0.223346    0.284994
    1.900000    0.028174    0.085469    0.283772
    2.000000    0.035901    0.055682    0.200309
    2.100000    0.102932    0.163017    0.322048
    2.200000    0.093898    0.186196    0.642245
    2.300000    0.053755    0.175958    1.925391
    2.400000    0.065435    0.314413    2.219390
    2.500000    0.058096    0.303697    0.620004
    2.600000    0.047517    0.234950    0.243241
    2.700000    0.056362    0.197849    0.226060
    2.800000    0.095774    0.216340    0.218276
    2.900000    0.140950    0.445823    0.342764
    3.000000    0.197842    1.551521    0.542468
    3.100000    0.326363    4.391968    0.587421
    3.200000    0.234971    3.250798    0.466118
    3.300000    0.101329    0.773050    0.486735
    3.400000    0.122371    0.553114    0.598462
    3.500000    0.152695    0.532380    0.605944
    3.600000    0.166965    0.471474    0.704230
    3.700000    0.199242    0.570675    0.765191
    3.800000    0.375813    1.032065    0.638332
    3.900000    0.669417    1.879044    0.673662
    4.000000    0.654831    1.719471    0.866523
    4.100000    0.537114    1.375116    0.829002
    4.200000    0.433619    1.195360    0.789479
    4.300000    0.367243    0.858386    1.036137
    4.400000    0.391765    0.723975    1.378791
    4.500000    0.397477    0.702412    1.893666
    4.600000    0.445984    0.807178    2.009267
    4.700000    0.470446    0.876521    1.356097
    4.800000    0.416685    0.962310    1.083880
    4.900000    0.357256    1.068689    1.025248
    5.000000    0.327720    1.453463    0.844874
    5.100000    0.390860    2.468297    0.828149
    5.200000    0.352298    1.898235    0.915155
    5.300000    0.259515    0.860364    0.959019
    5.400000    0.227738    0.674401    1.016000
    5.500000    0.252541    0.700714    0.864380
    5.600000    0.331000    0.812822    0.879171
    5.700000    0.350506    0.846019    0.768228
    5.800000    0.349486    0.830242    0.587101
    5.900000    0.386058    0.904812    0.545870
    6.000000    0.438954    0.873342    0.586859
    6.100000    0.453029    0.734231    0.644729
    6.200000    0.404563    0.699443    0.637452
    6.300000    0.368891    0.692433    0.706841
    6.400000    0.386400    0.679839    0.879991
    6.500000    0.371395    0.602800    0.897192
    6.600000    0.360744    0.638037    0.838002
    6.700000    0.472924    0.669619    0.902439
    6.800000    0.649489    0.714587    0.876172
    6.900000    0.740518    0.855209    0.868821
    7.000000    0.694585    0.811563    0.861026
    7.100000    0.759562    0.808794    0.818275
    7.200000    0.871144    0.931337    0.858119
    7.300000    0.891937    1.105841    1.045441
    7.400000    0.833621    1.183314    1.214792
    7.500000    0.759242    1.271347    1.350969
    7.600000    0.813550    1.434670    1.465782
    7.700000    0.832248    1.577335    1.525826
    7.800000    0.949394    1.713534    1.584979
    7.900000    1.105650    1.803245    1.642473
    8.000000    1.206076    1.845185    1.842123
    8.100000    1.336359    2.062607    2.011754
    8.200000    1.639206    2.216266    2.154594
    8.300000    1.915286    2.248516    2.299308
    8.400000    2.123718    2.428693    2.402491
    8.500000    2.350482    2.537964    2.367359
    8.600000    2.439638    2.559751    2.704973
    8.700000    2.649308    2.539877    2.966455
    8.800000    2.998262    2.534497    2.888192
    8.900000    3.245256    2.582459    2.873830
    9.000000    3.166337    2.576145    2.877165
    9.100000    2.834511    2.463693    2.656362
    9.200000    2.525218    2.356384    2.409718
    9.300000    2.363290    2.389041    2.388159
    9.400000    2.255963    2.357290    2.189985
    9.500000    2.072597    2.201103    1.891350
    9.600000    1.869234    2.073883    1.692328
    9.700000    1.773393    2.070731    1.749050
    9.800000    1.739140    1.951901    1.853357
    9.900000    1.767963    1.943610    1.866690
   10.000000    1.858940    2.065262    1.984129
   10.100000    1.922035    2.169238    2.011769
   10.200000    1.851901    2.171920    1.858609
   10.300000    1.822443    2.181484    1.807411
   10.400000    1.837898    2.267775    1.969949
   10.500000    1.873534    2.332397    2.126772
   10.600000    1.916991    2.405377    2.255303
   10.700000    1.919021    2.352292    2.269721
   10.800000    1.854215    2.147869    2.128506
   11.000000    1.766054    1.953593    1.900979
   11.500000    1.827674    1.969585    1.817945
   12.000000    1.723596    1.874700    1.945395
   12.500000    2.020726    1.935953    1.906441
   13.000000    2.008947    2.121443    1.870648
   13.500000    2.102346    1.891323    1.957402
   14.000000    2.084017    1.911667    1.940231
   14.500000    2.138485    2.012164    1.981220
   15.000000    2.272198    2.012748    2.157945
   15.500000    2.213500    2.097850    2.173696
   16.000000    2.225765    2.115953    2.246781
   16.500000    2.364201    2.209588    2.331468
   17.000000    2.539216    2.431013    2.634757
   17.500000    2.201732    2.428086    2.356107
   18.000000    2.008002    2.395794    2.212882
   18.500000    2.011679    2.273182    2.135394
   19.000000    1.913702    2.285616    2.082777
   19.500000    1.955274    2.129830    2.086735
   20.000000    1.895927    1.931048    1.913055
   20.500000    1.753091    1.690559    1.723650
   21.000000    1.550702    1.522914    1.542493
   21.500000    1.404285    1.368776    1.450293
   22.000000    1.269395    1.277246    1.298813
   22.500000    1.222195    1.203593    1.200822
   23.000000    1.216248    1.141752    1.103891
   23.500000    1.109313    1.081495    1.064430
```

Every transition under 30 eV was moved up by the 1.330 eV that brings the gap to HSE06's, with its dipole kept, and ε₁ was found again. That takes the mean static permittivity from 3.29 to 2.91, with principal values from 2.57 to 3.10.

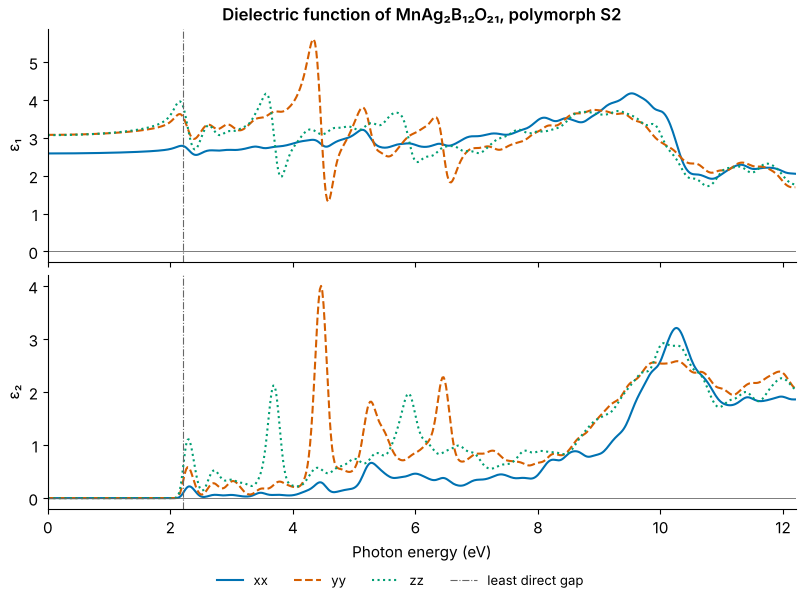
The real (top) and imaginary (bottom) diagonal parts of the dielectric tensor from independent transitions in r²SCAN+rVV10+U, moved up by 1.33 eV to HSE06's gap, smoothed by 0.05 eV.

The table gives the tensor that results, in the axes above, each value as a mean over 0.02 eV. The complex index is n + ik = √ε, the absorption coefficient is α = 4πk/λ, and the reflectance face on is |(√ε − 1)/(√ε + 1)|². In the table n, k and α are those of the mean of the tensor's diagonal, and R is the mean over its three principal polarisations.

| Energy (eV) | ε₁ xx | ε₁ yy | ε₁ zz | ε₁ xy | ε₁ xz | ε₁ yz | ε₂ xx | ε₂ yy | ε₂ zz | ε₂ xy | ε₂ xz | ε₂ yz | n | k | α (1/µm) | R (%) |
| --- | --- | --- | --- | --- | --- | --- | --- | --- | --- | --- | --- | --- | --- | --- | --- | --- |
| 0.0 | 2.59 | 3.08 | 3.07 | -0.09 | 0.00 | 0.00 | 0.00 | 0.00 | 0.00 | 0.00 | 0.00 | 0.00 | 1.707 | 0.000 | 0.00 | 6.8 |
| 0.5 | 2.59 | 3.09 | 3.09 | -0.09 | 0.00 | 0.00 | 0.00 | 0.00 | 0.00 | 0.00 | 0.00 | 0.00 | 1.710 | 0.000 | 0.00 | 6.9 |
| 1.0 | 2.61 | 3.12 | 3.13 | -0.10 | -0.01 | 0.00 | 0.00 | 0.00 | 0.00 | 0.00 | 0.00 | 0.00 | 1.718 | 0.000 | 0.00 | 7.0 |
| 1.3 | 2.62 | 3.16 | 3.18 | -0.10 | -0.01 | 0.00 | 0.00 | 0.00 | 0.00 | 0.00 | 0.00 | 0.00 | 1.728 | 0.000 | 0.00 | 7.1 |
| 1.4 | 2.63 | 3.18 | 3.20 | -0.11 | -0.01 | -0.01 | 0.00 | 0.00 | 0.00 | 0.00 | 0.00 | 0.00 | 1.732 | 0.000 | 0.00 | 7.2 |
| 1.5 | 2.63 | 3.19 | 3.23 | -0.11 | -0.01 | -0.01 | 0.00 | 0.00 | 0.00 | 0.00 | 0.00 | 0.00 | 1.737 | 0.000 | 0.00 | 7.2 |
| 1.6 | 2.64 | 3.22 | 3.26 | -0.11 | -0.01 | -0.01 | 0.00 | 0.00 | 0.00 | 0.00 | 0.00 | 0.00 | 1.743 | 0.000 | 0.00 | 7.3 |
| 1.7 | 2.65 | 3.24 | 3.30 | -0.12 | -0.02 | -0.02 | 0.00 | 0.00 | 0.00 | 0.00 | 0.00 | 0.00 | 1.751 | 0.000 | 0.00 | 7.4 |
| 1.8 | 2.66 | 3.28 | 3.35 | -0.12 | -0.02 | -0.02 | 0.00 | 0.00 | 0.00 | 0.00 | 0.00 | 0.00 | 1.760 | 0.000 | 0.00 | 7.6 |
| 1.9 | 2.68 | 3.33 | 3.43 | -0.14 | -0.03 | -0.04 | 0.00 | 0.00 | 0.00 | 0.00 | 0.00 | 0.00 | 1.774 | 0.000 | 0.00 | 7.8 |
| 2.0 | 2.70 | 3.41 | 3.58 | -0.15 | -0.04 | -0.06 | 0.00 | 0.00 | 0.00 | 0.00 | 0.00 | 0.00 | 1.797 | 0.000 | 0.00 | 8.1 |
| 2.1 | 2.76 | 3.59 | 3.90 | -0.20 | -0.07 | -0.11 | 0.00 | 0.00 | 0.00 | 0.00 | 0.00 | 0.00 | 1.849 | 0.000 | 0.00 | 8.8 |
| 2.2 | 2.81 | 3.66 | 4.01 | -0.21 | -0.08 | -0.15 | 0.00 | 0.00 | 0.00 | 0.00 | 0.00 | 0.00 | 1.870 | 0.000 | 0.00 | 9.1 |
| 2.3 | 2.68 | 3.12 | 3.09 | -0.07 | 0.01 | -0.01 | 0.26 | 0.68 | 1.29 | -0.18 | -0.13 | -0.28 | 1.735 | 0.214 | 4.99 | 8.0 |
| 2.4 | 2.52 | 2.92 | 2.57 | -0.01 | 0.07 | 0.17 | 0.14 | 0.23 | 0.54 | -0.06 | -0.06 | -0.15 | 1.637 | 0.093 | 2.26 | 6.0 |
| 2.5 | 2.59 | 3.17 | 2.99 | -0.08 | 0.03 | 0.10 | 0.02 | 0.03 | 0.07 | -0.01 | -0.01 | -0.02 | 1.708 | 0.012 | 0.29 | 6.8 |
| 2.6 | 2.67 | 3.39 | 3.39 | -0.13 | 0.00 | 0.02 | 0.03 | 0.15 | 0.26 | -0.04 | -0.02 | -0.07 | 1.775 | 0.041 | 1.09 | 7.8 |
| 2.7 | 2.67 | 3.28 | 3.23 | -0.08 | 0.02 | 0.09 | 0.07 | 0.33 | 0.59 | -0.09 | -0.04 | -0.14 | 1.752 | 0.093 | 2.55 | 7.6 |
| 2.8 | 2.66 | 3.21 | 3.03 | -0.04 | 0.02 | 0.15 | 0.05 | 0.19 | 0.42 | -0.04 | -0.02 | -0.07 | 1.724 | 0.064 | 1.81 | 7.1 |
| 2.9 | 2.68 | 3.37 | 3.16 | -0.06 | 0.02 | 0.14 | 0.05 | 0.19 | 0.31 | -0.02 | -0.04 | -0.03 | 1.754 | 0.052 | 1.52 | 7.5 |
| 3.0 | 2.68 | 3.33 | 3.18 | -0.07 | 0.05 | 0.13 | 0.07 | 0.35 | 0.37 | -0.01 | -0.02 | 0.02 | 1.752 | 0.074 | 2.26 | 7.5 |
| 3.1 | 2.68 | 3.18 | 3.20 | -0.09 | 0.03 | 0.07 | 0.05 | 0.28 | 0.29 | 0.02 | 0.01 | 0.03 | 1.739 | 0.059 | 1.85 | 7.3 |
| 3.2 | 2.71 | 3.22 | 3.28 | -0.12 | -0.01 | 0.06 | 0.03 | 0.12 | 0.29 | 0.00 | -0.01 | -0.02 | 1.753 | 0.042 | 1.36 | 7.5 |
| 3.3 | 2.75 | 3.38 | 3.38 | -0.13 | 0.00 | 0.08 | 0.03 | 0.05 | 0.22 | 0.00 | -0.04 | -0.03 | 1.780 | 0.028 | 0.94 | 7.9 |
| 3.4 | 2.78 | 3.53 | 3.68 | -0.14 | 0.02 | 0.09 | 0.08 | 0.13 | 0.26 | -0.01 | -0.08 | -0.02 | 1.825 | 0.043 | 1.47 | 8.5 |
| 3.5 | 2.73 | 3.53 | 4.00 | -0.15 | 0.14 | 0.08 | 0.11 | 0.20 | 0.50 | 0.00 | -0.08 | 0.00 | 1.850 | 0.073 | 2.57 | 8.9 |
| 3.6 | 2.73 | 3.60 | 4.34 | -0.18 | 0.19 | 0.00 | 0.06 | 0.16 | 1.43 | -0.01 | 0.08 | -0.05 | 1.892 | 0.145 | 5.30 | 9.8 |
| 3.7 | 2.77 | 3.72 | 2.85 | -0.20 | 0.02 | 0.12 | 0.06 | 0.27 | 2.47 | -0.05 | 0.21 | -0.20 | 1.784 | 0.262 | 9.81 | 10.0 |
| 3.8 | 2.78 | 3.67 | 1.74 | -0.17 | -0.12 | 0.28 | 0.06 | 0.33 | 1.03 | -0.07 | 0.08 | -0.08 | 1.659 | 0.143 | 5.51 | 7.1 |
| 3.9 | 2.80 | 3.74 | 2.38 | -0.16 | -0.06 | 0.24 | 0.05 | 0.25 | 0.27 | -0.06 | -0.01 | -0.02 | 1.726 | 0.055 | 2.16 | 7.1 |
| 4.0 | 2.85 | 3.91 | 2.74 | -0.17 | -0.02 | 0.30 | 0.05 | 0.21 | 0.23 | -0.03 | 0.01 | -0.01 | 1.780 | 0.047 | 1.89 | 7.8 |
| 4.1 | 2.90 | 4.21 | 2.95 | -0.22 | -0.06 | 0.34 | 0.08 | 0.20 | 0.21 | 0.03 | 0.05 | 0.06 | 1.832 | 0.045 | 1.86 | 8.6 |
| 4.2 | 2.93 | 4.72 | 3.17 | -0.37 | -0.13 | 0.39 | 0.13 | 0.34 | 0.29 | 0.03 | 0.02 | 0.11 | 1.900 | 0.067 | 2.85 | 9.5 |
| 4.3 | 2.95 | 5.61 | 3.25 | -0.61 | -0.17 | 0.54 | 0.17 | 1.04 | 0.49 | -0.12 | -0.08 | 0.28 | 1.989 | 0.143 | 6.24 | 10.7 |
| 4.4 | 2.94 | 5.50 | 3.14 | -0.61 | -0.10 | 0.45 | 0.29 | 3.62 | 0.60 | -0.74 | -0.21 | 0.79 | 2.000 | 0.376 | 16.79 | 12.2 |
| 4.5 | 2.76 | 1.81 | 3.07 | 0.26 | 0.07 | -0.29 | 0.29 | 4.12 | 0.50 | -0.87 | -0.20 | 0.84 | 1.670 | 0.491 | 22.38 | 12.6 |
| 4.6 | 2.78 | 1.18 | 3.21 | 0.41 | 0.08 | -0.43 | 0.12 | 1.20 | 0.45 | -0.18 | -0.09 | 0.31 | 1.558 | 0.189 | 8.80 | 7.4 |
| 4.7 | 2.90 | 2.34 | 3.28 | 0.15 | 0.05 | -0.30 | 0.11 | 0.54 | 0.57 | -0.02 | -0.10 | 0.17 | 1.689 | 0.121 | 5.75 | 6.9 |
| 4.8 | 2.96 | 2.74 | 3.26 | 0.05 | 0.08 | -0.27 | 0.14 | 0.55 | 0.60 | 0.01 | -0.11 | 0.07 | 1.732 | 0.125 | 6.08 | 7.4 |
| 4.9 | 3.00 | 3.01 | 3.32 | -0.04 | 0.13 | -0.14 | 0.16 | 0.48 | 0.67 | 0.05 | -0.10 | -0.02 | 1.768 | 0.124 | 6.15 | 7.9 |
| 5.0 | 3.08 | 3.38 | 3.25 | -0.19 | 0.16 | -0.02 | 0.18 | 0.52 | 0.76 | 0.08 | -0.05 | 0.06 | 1.805 | 0.135 | 6.84 | 8.5 |
| 5.1 | 3.22 | 3.80 | 3.19 | -0.46 | 0.15 | -0.06 | 0.30 | 0.83 | 0.68 | -0.03 | 0.00 | 0.16 | 1.852 | 0.163 | 8.45 | 9.2 |
| 5.2 | 3.19 | 3.77 | 3.34 | -0.47 | 0.14 | -0.12 | 0.60 | 1.68 | 0.64 | -0.52 | 0.04 | 0.16 | 1.872 | 0.260 | 13.70 | 10.0 |
| 5.3 | 2.90 | 2.87 | 3.42 | 0.02 | 0.10 | -0.16 | 0.69 | 1.87 | 0.82 | -0.64 | 0.07 | 0.14 | 1.778 | 0.316 | 17.00 | 9.6 |
| 5.4 | 2.76 | 2.64 | 3.31 | 0.17 | 0.06 | -0.20 | 0.57 | 1.42 | 0.86 | -0.39 | 0.05 | 0.15 | 1.726 | 0.275 | 15.04 | 8.4 |
| 5.5 | 2.73 | 2.54 | 3.41 | 0.17 | 0.06 | -0.30 | 0.46 | 1.27 | 0.77 | -0.29 | 0.03 | 0.10 | 1.719 | 0.243 | 13.57 | 8.1 |
| 5.6 | 2.77 | 2.50 | 3.63 | 0.18 | 0.06 | -0.32 | 0.38 | 0.95 | 0.95 | -0.19 | 0.00 | -0.07 | 1.735 | 0.219 | 12.41 | 7.9 |
| 5.7 | 2.83 | 2.69 | 3.68 | 0.12 | 0.14 | -0.22 | 0.38 | 0.75 | 1.27 | -0.12 | -0.02 | -0.15 | 1.766 | 0.227 | 13.12 | 8.3 |
| 5.8 | 2.84 | 2.89 | 3.59 | 0.07 | 0.19 | -0.18 | 0.40 | 0.69 | 1.72 | -0.12 | 0.12 | -0.18 | 1.782 | 0.263 | 15.46 | 8.8 |
| 5.9 | 2.87 | 3.07 | 2.87 | 0.03 | 0.05 | -0.07 | 0.43 | 0.78 | 2.10 | -0.11 | 0.21 | -0.27 | 1.743 | 0.316 | 18.90 | 9.1 |
| 6.0 | 2.81 | 3.13 | 2.29 | 0.02 | -0.04 | 0.07 | 0.47 | 0.86 | 1.53 | -0.17 | 0.15 | -0.21 | 1.681 | 0.284 | 17.25 | 8.0 |
| 6.1 | 2.76 | 3.24 | 2.44 | 0.07 | -0.07 | 0.12 | 0.43 | 0.92 | 1.12 | -0.14 | 0.09 | -0.17 | 1.694 | 0.243 | 15.04 | 7.6 |
| 6.2 | 2.76 | 3.32 | 2.52 | -0.02 | -0.05 | 0.23 | 0.37 | 1.05 | 1.05 | -0.07 | 0.03 | -0.10 | 1.711 | 0.241 | 15.15 | 7.7 |
| 6.3 | 2.81 | 3.57 | 2.53 | -0.16 | -0.02 | 0.28 | 0.33 | 1.25 | 0.90 | -0.19 | 0.04 | 0.06 | 1.739 | 0.237 | 15.14 | 8.0 |
| 6.4 | 2.86 | 3.47 | 2.71 | -0.09 | -0.04 | 0.21 | 0.37 | 2.20 | 0.81 | -0.47 | 0.02 | 0.30 | 1.765 | 0.319 | 20.69 | 9.2 |
| 6.5 | 2.79 | 2.00 | 2.78 | 0.30 | 0.01 | -0.10 | 0.38 | 2.28 | 0.90 | -0.50 | 0.01 | 0.33 | 1.630 | 0.365 | 24.03 | 9.1 |
| 6.6 | 2.80 | 1.77 | 2.79 | 0.40 | 0.00 | -0.17 | 0.28 | 1.06 | 0.92 | -0.19 | 0.06 | 0.14 | 1.585 | 0.237 | 15.88 | 6.6 |
| 6.7 | 2.89 | 2.28 | 2.74 | 0.31 | -0.05 | -0.16 | 0.23 | 0.69 | 1.02 | -0.06 | 0.05 | 0.10 | 1.635 | 0.198 | 13.43 | 6.5 |
| 6.8 | 2.99 | 2.57 | 2.62 | 0.24 | -0.06 | -0.19 | 0.24 | 0.69 | 0.91 | 0.00 | 0.00 | 0.05 | 1.662 | 0.184 | 12.69 | 6.7 |
| 6.9 | 3.05 | 2.73 | 2.67 | 0.16 | -0.01 | -0.17 | 0.31 | 0.78 | 0.87 | 0.03 | -0.03 | -0.05 | 1.689 | 0.193 | 13.52 | 7.1 |
| 7.0 | 3.04 | 2.73 | 2.59 | 0.09 | 0.01 | -0.07 | 0.35 | 0.85 | 0.82 | 0.01 | 0.00 | -0.09 | 1.681 | 0.201 | 14.23 | 7.1 |
| 7.1 | 3.06 | 2.75 | 2.62 | 0.07 | 0.01 | -0.01 | 0.35 | 0.83 | 0.63 | -0.04 | 0.02 | -0.04 | 1.686 | 0.178 | 12.83 | 7.0 |
| 7.2 | 3.11 | 2.79 | 2.79 | 0.08 | 0.00 | -0.02 | 0.37 | 0.88 | 0.55 | -0.06 | 0.03 | 0.03 | 1.710 | 0.176 | 12.81 | 7.3 |
| 7.3 | 3.12 | 2.71 | 2.94 | 0.09 | -0.02 | -0.07 | 0.42 | 0.90 | 0.57 | -0.07 | 0.02 | 0.03 | 1.719 | 0.184 | 13.61 | 7.5 |
| 7.4 | 3.10 | 2.68 | 3.00 | 0.11 | -0.02 | -0.08 | 0.46 | 0.77 | 0.63 | -0.07 | 0.01 | 0.01 | 1.720 | 0.181 | 13.54 | 7.5 |
| 7.5 | 3.08 | 2.78 | 3.06 | 0.13 | 0.00 | -0.07 | 0.42 | 0.70 | 0.64 | -0.05 | -0.01 | 0.01 | 1.732 | 0.169 | 12.87 | 7.6 |
| 7.6 | 3.12 | 2.84 | 3.17 | 0.10 | 0.03 | -0.09 | 0.37 | 0.70 | 0.68 | -0.02 | 0.01 | 0.01 | 1.753 | 0.166 | 12.78 | 7.9 |
| 7.7 | 3.20 | 2.89 | 3.24 | 0.08 | 0.03 | -0.11 | 0.38 | 0.69 | 0.83 | -0.04 | 0.04 | -0.05 | 1.772 | 0.178 | 13.88 | 8.2 |
| 7.8 | 3.23 | 2.94 | 3.13 | 0.10 | -0.01 | -0.01 | 0.38 | 0.63 | 0.92 | -0.05 | 0.07 | -0.07 | 1.770 | 0.182 | 14.36 | 8.2 |
| 7.9 | 3.33 | 3.09 | 3.12 | 0.09 | -0.05 | 0.00 | 0.36 | 0.61 | 0.84 | -0.05 | 0.04 | 0.04 | 1.792 | 0.168 | 13.49 | 8.4 |
| 8.0 | 3.48 | 3.16 | 3.18 | 0.12 | -0.06 | -0.10 | 0.43 | 0.68 | 0.89 | -0.05 | 0.01 | 0.07 | 1.818 | 0.182 | 14.78 | 8.9 |
| 8.1 | 3.55 | 3.28 | 3.16 | 0.14 | -0.02 | -0.15 | 0.60 | 0.68 | 0.89 | 0.02 | -0.02 | 0.01 | 1.835 | 0.196 | 16.12 | 9.1 |
| 8.2 | 3.49 | 3.35 | 3.21 | 0.05 | 0.01 | -0.15 | 0.73 | 0.83 | 0.87 | 0.06 | 0.01 | -0.06 | 1.842 | 0.219 | 18.22 | 9.3 |
| 8.3 | 3.42 | 3.31 | 3.25 | -0.01 | -0.01 | -0.11 | 0.71 | 0.83 | 0.87 | 0.00 | 0.05 | -0.08 | 1.837 | 0.219 | 18.42 | 9.2 |
| 8.4 | 3.51 | 3.42 | 3.32 | 0.01 | -0.05 | -0.10 | 0.72 | 0.79 | 0.83 | -0.07 | 0.05 | -0.09 | 1.861 | 0.210 | 17.85 | 9.6 |
| 8.5 | 3.52 | 3.58 | 3.49 | 0.07 | -0.07 | -0.09 | 0.85 | 0.89 | 0.84 | -0.08 | 0.02 | -0.11 | 1.893 | 0.227 | 19.54 | 10.1 |
| 8.6 | 3.45 | 3.66 | 3.65 | 0.08 | -0.09 | -0.06 | 0.89 | 1.06 | 0.99 | -0.06 | 0.00 | -0.14 | 1.911 | 0.256 | 22.33 | 10.5 |
| 8.7 | 3.40 | 3.64 | 3.68 | 0.08 | -0.08 | 0.00 | 0.86 | 1.17 | 1.17 | -0.05 | -0.06 | -0.13 | 1.911 | 0.279 | 24.63 | 10.6 |
| 8.8 | 3.47 | 3.70 | 3.69 | 0.07 | -0.03 | 0.00 | 0.76 | 1.23 | 1.30 | -0.06 | -0.07 | -0.08 | 1.924 | 0.286 | 25.50 | 10.9 |
| 8.9 | 3.59 | 3.75 | 3.66 | 0.09 | 0.00 | -0.02 | 0.80 | 1.39 | 1.44 | -0.09 | -0.06 | -0.09 | 1.940 | 0.312 | 28.17 | 11.3 |
| 9.0 | 3.68 | 3.73 | 3.62 | 0.15 | 0.03 | 0.02 | 0.82 | 1.54 | 1.51 | -0.08 | -0.04 | -0.09 | 1.945 | 0.331 | 30.21 | 11.5 |
| 9.1 | 3.83 | 3.71 | 3.61 | 0.16 | 0.02 | 0.01 | 0.90 | 1.65 | 1.57 | 0.01 | 0.04 | -0.02 | 1.960 | 0.351 | 32.33 | 11.8 |
| 9.2 | 3.92 | 3.65 | 3.66 | 0.10 | -0.09 | -0.09 | 1.06 | 1.79 | 1.62 | 0.02 | 0.05 | -0.05 | 1.972 | 0.377 | 35.19 | 12.2 |
| 9.3 | 3.96 | 3.62 | 3.73 | 0.08 | -0.13 | -0.06 | 1.18 | 1.84 | 1.78 | -0.01 | -0.06 | -0.19 | 1.983 | 0.404 | 38.06 | 12.5 |
| 9.4 | 4.07 | 3.67 | 3.68 | 0.09 | -0.03 | 0.13 | 1.29 | 1.99 | 1.97 | -0.01 | -0.12 | -0.17 | 1.999 | 0.437 | 41.66 | 13.1 |
| 9.5 | 4.19 | 3.54 | 3.61 | 0.07 | -0.02 | 0.14 | 1.54 | 2.18 | 2.11 | -0.02 | -0.06 | 0.05 | 2.004 | 0.485 | 46.69 | 13.6 |
| 9.6 | 4.15 | 3.44 | 3.54 | 0.08 | -0.04 | -0.06 | 1.84 | 2.22 | 2.25 | -0.08 | -0.11 | 0.10 | 1.998 | 0.527 | 51.30 | 13.8 |
| 9.7 | 4.06 | 3.41 | 3.39 | 0.17 | 0.02 | -0.18 | 2.06 | 2.37 | 2.39 | -0.10 | -0.13 | -0.04 | 1.987 | 0.572 | 56.24 | 14.2 |
| 9.8 | 3.95 | 3.24 | 3.32 | 0.26 | 0.07 | -0.14 | 2.29 | 2.53 | 2.36 | -0.06 | -0.14 | -0.17 | 1.968 | 0.609 | 60.45 | 14.3 |
| 9.9 | 3.75 | 3.02 | 3.41 | 0.33 | 0.17 | -0.11 | 2.43 | 2.57 | 2.59 | 0.09 | -0.08 | -0.28 | 1.953 | 0.648 | 65.02 | 14.6 |
| 10.0 | 3.73 | 2.89 | 3.12 | 0.22 | 0.11 | 0.05 | 2.55 | 2.53 | 2.93 | 0.26 | 0.09 | -0.41 | 1.930 | 0.692 | 70.12 | 14.9 |
| 10.1 | 3.58 | 2.79 | 2.74 | 0.07 | -0.04 | 0.32 | 2.90 | 2.54 | 2.91 | 0.25 | 0.04 | -0.35 | 1.892 | 0.736 | 75.34 | 15.2 |
| 10.2 | 3.19 | 2.71 | 2.57 | 0.01 | -0.02 | 0.40 | 3.19 | 2.56 | 2.86 | 0.25 | -0.04 | -0.13 | 1.851 | 0.775 | 80.10 | 15.3 |
| 10.3 | 2.63 | 2.54 | 2.34 | -0.13 | 0.02 | 0.37 | 3.22 | 2.60 | 2.89 | 0.20 | -0.06 | 0.04 | 1.780 | 0.816 | 85.16 | 15.2 |
| 10.4 | 2.20 | 2.37 | 2.02 | -0.14 | 0.04 | 0.30 | 2.95 | 2.51 | 2.76 | 0.05 | -0.04 | 0.14 | 1.689 | 0.810 | 85.36 | 14.4 |
| 10.5 | 2.04 | 2.31 | 1.91 | -0.08 | 0.01 | 0.19 | 2.61 | 2.38 | 2.46 | 0.01 | -0.03 | 0.20 | 1.632 | 0.760 | 80.91 | 13.0 |
| 10.6 | 2.04 | 2.34 | 1.93 | -0.07 | 0.01 | 0.13 | 2.39 | 2.37 | 2.38 | 0.00 | -0.10 | 0.20 | 1.625 | 0.732 | 78.69 | 12.5 |
| 10.7 | 2.00 | 2.20 | 1.75 | -0.06 | 0.10 | 0.04 | 2.29 | 2.39 | 2.27 | -0.05 | -0.09 | 0.23 | 1.586 | 0.730 | 79.14 | 12.1 |
| 10.8 | 1.92 | 2.07 | 1.71 | -0.01 | 0.11 | -0.06 | 2.14 | 2.26 | 1.97 | -0.06 | -0.03 | 0.16 | 1.541 | 0.689 | 75.39 | 11.1 |
| 10.9 | 1.93 | 2.10 | 1.88 | 0.00 | 0.08 | -0.06 | 1.92 | 2.09 | 1.72 | -0.07 | -0.01 | 0.07 | 1.535 | 0.622 | 68.73 | 9.9 |
| 11.0 | 2.04 | 2.15 | 2.14 | 0.06 | 0.09 | 0.00 | 1.79 | 2.08 | 1.71 | -0.09 | -0.02 | 0.03 | 1.569 | 0.593 | 66.13 | 9.7 |
| 11.1 | 2.15 | 2.13 | 2.21 | 0.11 | 0.12 | 0.03 | 1.75 | 1.99 | 1.84 | -0.03 | -0.02 | 0.06 | 1.584 | 0.587 | 66.05 | 9.8 |
| 11.2 | 2.25 | 2.26 | 2.21 | 0.07 | 0.13 | 0.03 | 1.76 | 1.93 | 1.86 | 0.02 | 0.06 | 0.09 | 1.604 | 0.577 | 65.44 | 9.8 |
| 11.3 | 2.31 | 2.36 | 2.26 | 0.05 | 0.05 | -0.01 | 1.83 | 2.03 | 1.94 | 0.00 | 0.07 | 0.12 | 1.631 | 0.592 | 67.80 | 10.3 |
| 11.4 | 2.25 | 2.33 | 2.15 | 0.07 | 0.08 | -0.06 | 1.92 | 2.14 | 2.03 | -0.03 | 0.01 | 0.11 | 1.623 | 0.625 | 72.22 | 10.7 |
| 11.5 | 2.17 | 2.25 | 2.06 | 0.12 | 0.13 | -0.08 | 1.87 | 2.18 | 1.90 | -0.03 | 0.09 | 0.07 | 1.596 | 0.622 | 72.53 | 10.4 |
| 11.6 | 2.19 | 2.24 | 2.19 | 0.19 | 0.05 | -0.09 | 1.82 | 2.16 | 1.80 | 0.05 | 0.16 | 0.08 | 1.603 | 0.602 | 70.72 | 10.2 |
| 11.7 | 2.21 | 2.24 | 2.33 | 0.14 | -0.05 | -0.14 | 1.83 | 2.25 | 1.92 | 0.18 | 0.12 | 0.02 | 1.625 | 0.616 | 73.01 | 10.6 |
| 11.8 | 2.21 | 2.16 | 2.31 | 0.00 | -0.03 | -0.10 | 1.86 | 2.32 | 2.09 | 0.21 | 0.06 | -0.03 | 1.624 | 0.643 | 76.95 | 11.0 |
| 11.9 | 2.19 | 2.05 | 2.20 | -0.08 | -0.05 | -0.12 | 1.90 | 2.38 | 2.22 | 0.12 | 0.08 | -0.02 | 1.612 | 0.673 | 81.13 | 11.4 |
| 12.0 | 2.11 | 1.84 | 2.00 | -0.06 | -0.09 | -0.10 | 1.92 | 2.38 | 2.28 | 0.05 | 0.03 | -0.13 | 1.571 | 0.699 | 84.97 | 11.5 |
| 12.1 | 2.06 | 1.70 | 1.82 | -0.04 | -0.07 | -0.01 | 1.86 | 2.21 | 2.17 | 0.05 | -0.02 | -0.12 | 1.525 | 0.682 | 83.66 | 10.9 |
| 12.2 | 2.05 | 1.70 | 1.76 | -0.05 | -0.04 | 0.05 | 1.86 | 2.03 | 2.02 | 0.04 | -0.04 | -0.11 | 1.505 | 0.655 | 81.02 | 10.3 |
| 12.5 | 2.07 | 1.79 | 1.82 | -0.02 | 0.02 | 0.03 | 1.66 | 2.01 | 1.90 | -0.01 | -0.01 | 0.00 | 1.508 | 0.617 | 78.12 | 9.6 |
| 13.0 | 2.07 | 1.74 | 1.92 | 0.05 | 0.04 | -0.02 | 1.68 | 1.96 | 1.74 | 0.00 | 0.01 | -0.02 | 1.505 | 0.595 | 78.40 | 9.3 |
| 13.5 | 2.19 | 1.85 | 1.88 | 0.05 | 0.07 | 0.04 | 1.75 | 1.89 | 1.88 | 0.06 | -0.04 | -0.03 | 1.528 | 0.602 | 82.41 | 9.6 |
| 14.0 | 2.07 | 1.91 | 1.83 | -0.04 | 0.05 | 0.03 | 2.09 | 1.99 | 1.97 | 0.06 | 0.02 | 0.02 | 1.538 | 0.656 | 93.09 | 10.5 |
| 14.5 | 1.91 | 1.53 | 1.84 | -0.03 | 0.04 | -0.02 | 1.97 | 1.94 | 1.91 | 0.01 | -0.03 | 0.05 | 1.479 | 0.655 | 96.33 | 10.1 |
| 15.0 | 1.86 | 1.68 | 1.67 | -0.09 | 0.09 | 0.01 | 2.13 | 1.97 | 1.93 | -0.03 | 0.02 | 0.01 | 1.483 | 0.678 | 103.01 | 10.5 |
| 15.5 | 1.74 | 1.69 | 1.69 | -0.01 | 0.04 | 0.00 | 2.08 | 1.86 | 1.92 | -0.11 | 0.10 | 0.01 | 1.466 | 0.666 | 104.63 | 10.1 |
| 16.0 | 1.69 | 1.57 | 1.71 | 0.03 | -0.04 | -0.03 | 2.20 | 2.00 | 2.04 | -0.03 | 0.11 | -0.04 | 1.469 | 0.709 | 114.92 | 11.0 |
| 16.5 | 1.47 | 1.52 | 1.54 | -0.02 | -0.05 | 0.04 | 2.18 | 2.05 | 2.19 | 0.02 | 0.02 | 0.03 | 1.436 | 0.745 | 124.60 | 11.5 |
| 17.0 | 1.35 | 1.47 | 1.41 | 0.00 | -0.06 | -0.02 | 2.08 | 2.05 | 2.14 | -0.06 | 0.02 | 0.02 | 1.402 | 0.746 | 128.60 | 11.4 |
| 17.5 | 1.35 | 1.44 | 1.38 | 0.07 | -0.08 | -0.01 | 2.19 | 2.20 | 2.22 | -0.09 | -0.05 | 0.08 | 1.414 | 0.779 | 138.22 | 12.1 |
| 18.0 | 1.16 | 1.36 | 1.35 | 0.06 | 0.02 | -0.04 | 2.31 | 2.23 | 2.27 | -0.01 | -0.11 | 0.02 | 1.396 | 0.813 | 148.24 | 12.8 |
| 18.5 | 0.78 | 1.11 | 0.93 | 0.10 | 0.37 | -0.05 | 2.34 | 2.63 | 2.30 | 0.12 | 0.20 | 0.07 | 1.331 | 0.911 | 170.77 | 15.3 |
| 19.0 | 0.55 | 0.80 | 0.68 | 0.01 | -0.02 | 0.00 | 2.02 | 2.31 | 2.26 | 0.08 | 0.14 | 0.01 | 1.220 | 0.899 | 173.20 | 15.0 |
| 19.5 | 0.71 | 0.70 | 0.58 | -0.10 | -0.02 | -0.10 | 1.96 | 2.32 | 2.23 | 0.07 | 0.12 | -0.04 | 1.210 | 0.896 | 177.11 | 14.9 |
| 20.0 | 0.54 | 0.59 | 0.57 | -0.13 | 0.00 | -0.07 | 2.00 | 2.36 | 2.08 | -0.01 | 0.06 | -0.07 | 1.181 | 0.909 | 184.20 | 15.4 |
| 20.5 | 0.51 | 0.30 | 0.42 | -0.08 | -0.01 | 0.06 | 1.92 | 2.31 | 2.12 | -0.09 | 0.07 | -0.10 | 1.132 | 0.934 | 194.03 | 16.4 |
| 21.0 | 0.36 | 0.07 | 0.17 | 0.01 | -0.03 | 0.05 | 1.96 | 2.07 | 1.99 | -0.07 | 0.04 | 0.02 | 1.053 | 0.954 | 203.02 | 17.8 |
| 21.5 | 0.15 | -0.11 | 0.02 | 0.04 | -0.07 | 0.01 | 1.85 | 1.82 | 1.82 | -0.06 | 0.07 | 0.02 | 0.960 | 0.951 | 207.31 | 19.1 |
| 22.0 | 0.05 | -0.06 | -0.04 | 0.04 | -0.04 | 0.00 | 1.67 | 1.67 | 1.67 | -0.07 | 0.01 | 0.03 | 0.909 | 0.918 | 204.79 | 19.0 |
| 22.5 | 0.00 | -0.11 | -0.04 | 0.05 | -0.01 | -0.03 | 1.47 | 1.44 | 1.50 | -0.03 | 0.04 | 0.03 | 0.844 | 0.873 | 198.98 | 18.9 |
| 23.0 | 0.00 | -0.09 | -0.10 | 0.06 | -0.01 | 0.00 | 1.32 | 1.32 | 1.38 | 0.03 | 0.02 | 0.03 | 0.799 | 0.838 | 195.28 | 18.9 |
| 23.5 | 0.08 | -0.05 | -0.06 | 0.06 | -0.02 | -0.02 | 1.24 | 1.24 | 1.27 | 0.01 | 0.02 | 0.03 | 0.788 | 0.795 | 189.44 | 17.7 |
| 24.0 | 0.04 | -0.03 | -0.08 | 0.05 | -0.05 | -0.08 | 1.20 | 1.21 | 1.20 | 0.05 | 0.00 | 0.01 | 0.770 | 0.782 | 190.28 | 17.8 |
| 24.5 | 0.04 | -0.05 | -0.02 | 0.01 | 0.00 | -0.03 | 1.19 | 1.12 | 1.10 | 0.04 | 0.00 | -0.03 | 0.750 | 0.758 | 188.14 | 17.6 |
| 25.0 | -0.01 | -0.06 | -0.03 | 0.01 | -0.05 | -0.03 | 1.08 | 1.06 | 1.05 | 0.02 | 0.01 | -0.02 | 0.719 | 0.740 | 187.53 | 17.9 |

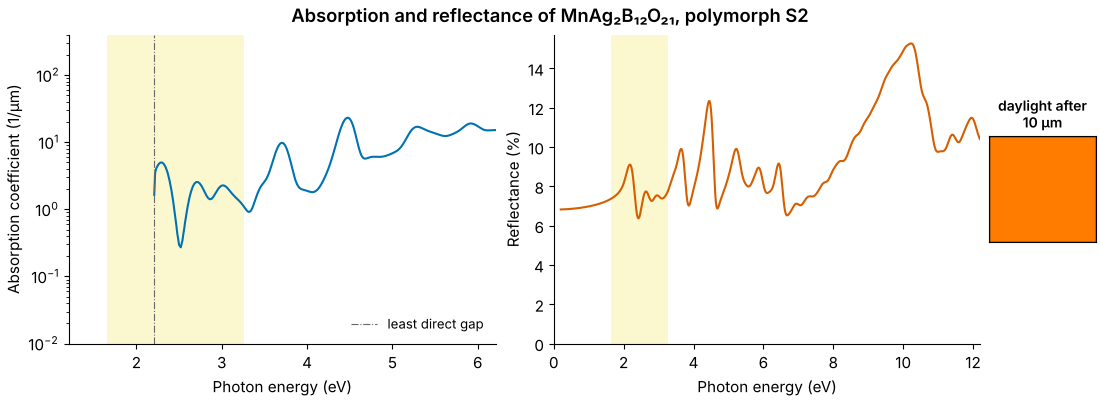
The absorption coefficient of the mean permittivity (left), and the reflectance face on as a mean over polarisations, smoothed by 0.05 eV (middle), moved up by 1.33 eV to HSE06's gap. Yellow marks the visible range. The square is the colour of daylight after 10 µm of the crystal, with no loss to reflection.

Daylight that has passed 10 µm of the crystal has the CIELAB coordinates L* 72, a* 58, b* 119, which is orange. With no shift it has L* 0, a* 2, b* 1, which is black. Daylight and the eye are the CIE's standards, D65 and the observer of 1931.

These are the most prominent peaks of the mean ε₂ between bands below 12 eV, after smoothing by 0.1 eV. The shares are those of the transitions within 0.25 eV of each, by the shells on which they start and end.

| Energy (eV) | ε₂ | Largest shares |
| --- | --- | --- |
| 2.30 | 0.44 | Ag d → Mn d 42%, Ag d → O p 30% and O p → Mn d 12% |
| 3.70 | 0.65 | O p → Mn d 38%, O p → O p 25% and Ag d → Mn d 19% |
| 4.46 | 1.27 | O p → Mn d 43%, O p → O p 33% and Ag d → Mn d 10% |
| 5.32 | 1.00 | O p → Mn d 53% and O p → O p 26% |
| 6.44 | 1.05 | O p → Mn d 59% and O p → O p 20% |
| 10.24 | 2.84 | O p → B p 35% and O p → O p 20% |

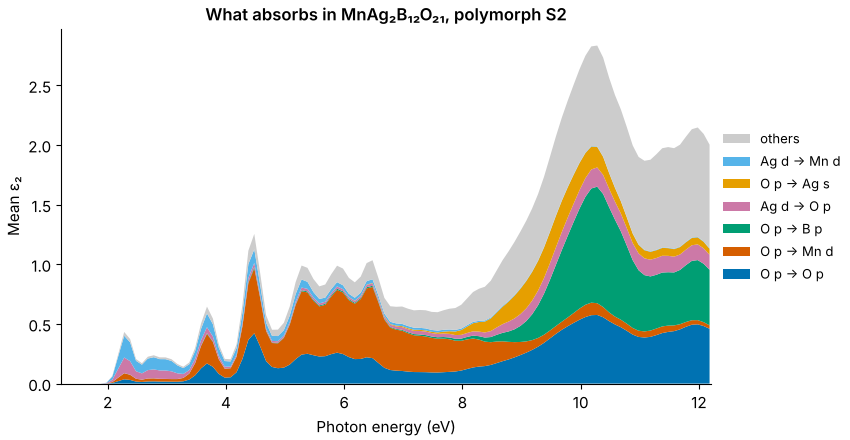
The mean ε₂, moved up by 1.33 eV to HSE06's gap, smoothed by 0.1 eV and split by the shells on which its transitions start and end. The shares are those at the coarser mesh's points, by the states' weights in the atoms' spheres.

#### Energy loss and films

A fast electron loses energy in proportion to −Im(1/ε), which peaks at a plasmon, where ε₁ passes through zero. A peak at which ε₁ stays far from zero comes from transitions between bands, and the main plasmon can lie above the range shown. Local fields, which are left out, move such peaks, and transitions above 30 eV count here only by their static part. The curve is highest near the end of its range, and isn't reliable there, since local fields can damp such a rise strongly and the calculated bands are running out.

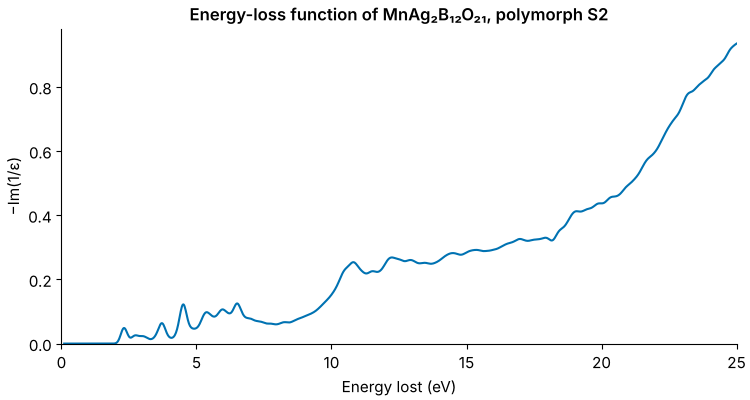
The loss function of the mean permittivity, as fast electrons would see it at small angles, moved up by 1.33 eV to HSE06's gap, smoothed by 0.1 eV.

A free-standing film of thickness d passes the share |(1 − r²) e^(iδ) / (1 − r² e^(2iδ))|² of the light, with r = (√ε − 1)/(√ε + 1) and δ = 2π √ε d/λ. The table gives it in %, for the mean permittivity.

| Wavelength (nm) | 50 nm | 200 nm | 1000 nm |
| --- | --- | --- | --- |
| 193 | 29.6 | 0.9 | 0.0 |
| 248 | 60.4 | 22.4 | 0.1 |
| 355 | 63.2 | 54.9 | 6.7 |
| 405 | 68.4 | 55.9 | 10.3 |
| 486 | 76.1 | 69.3 | 56.7 |
| 589 | 76.9 | 81.6 | 78.9 |
| 656 | 83.0 | 97.8 | 75.1 |
| 1064 | 92.8 | 79.3 | 86.8 |
| 1550 | 96.4 | 76.4 | 89.1 |
| 2500 | 98.6 | 84.6 | 79.1 |

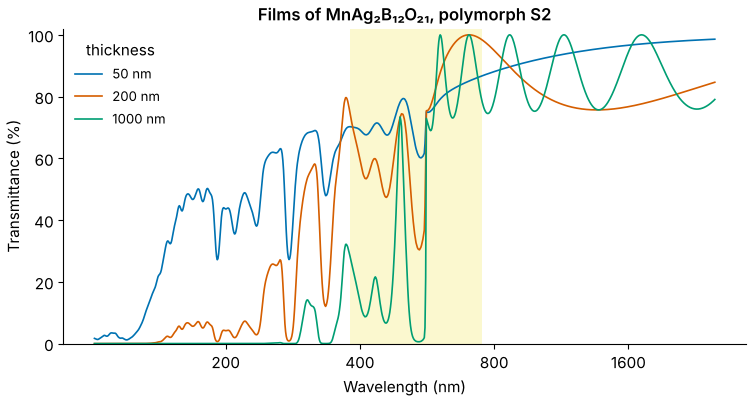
The transmittance of free-standing films of fine grains, with their interference fringes, moved up by 1.33 eV to HSE06's gap. Yellow marks the visible range.

#### Refractive index

Under the gap the principal indices are the roots of the tensor's eigenvalues, and the birefringence is the greatest less the least. The lattice's part, which lowers the index in the infrared, is left out.

| Wavelength (nm) | Least | Middle | Greatest | Mean | Birefringence |
| --- | --- | --- | --- | --- | --- |
| 589 | 1.646 | 1.903 | 1.990 | 1.846 | 0.345 |
| 656 | 1.628 | 1.827 | 1.854 | 1.769 | 0.226 |
| 1064 | 1.611 | 1.775 | 1.778 | 1.721 | 0.167 |
| 1550 | 1.607 | 1.763 | 1.768 | 1.713 | 0.160 |
| 2500 | 1.605 | 1.756 | 1.763 | 1.708 | 0.158 |
| 5000 | 1.604 | 1.754 | 1.761 | 1.706 | 0.156 |

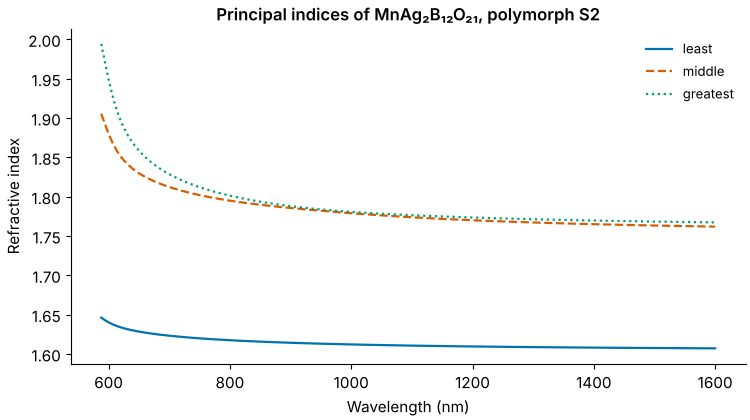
The three principal refractive indices where the crystal doesn't absorb by direct transitions, moved up by 1.33 eV to HSE06's gap. The lattice's part is left out.

Up to 1.66 eV the mean permittivity fits Sellmeier's form n² = 2.6262 + 0.2885 λ²/(λ² − 0.18023), with λ in µm, and misses by 2.7e-04 as a root mean square. From it come the group index, n − λ dn/dλ, and the dispersion of the group velocity, λ³/(2πc²) d²n/dλ². The lattice's part, which turns the dispersion negative in the infrared, is left out.

| Wavelength (nm) | Index | Group index | Dispersion (fs²/mm) |
| --- | --- | --- | --- |
| 1064 | 1.723 | 1.761 | 265 |
| 1550 | 1.714 | 1.729 | 134 |
| 2500 | 1.710 | 1.715 | 71 |

#### As a solar absorber

A film of thickness d with a mirror behind it absorbs the share 1 − exp(−2αd) of each energy in the standard spectrum AM1.5G (ASTM G173, 1000 W/m²), which gives its short-circuit current J. Its dark current is taken as the emission of a perfect absorber with its gap of 2.1794 eV, without spin–orbit coupling, at 300 K: J₀ = 2πq (kT)³ (x² + 2x + 2) exp(−x)/(h³c²) = 4.86e-31 mA/cm², with q the electron's charge and x the gap over kT. So a weak edge lowers the current, and isn't allowed to raise the open-circuit voltage, V = kT ln(J/J₀ + 1)/q. The efficiency is the greatest power on the diode's curve, J × V × the fill factor, over the sunlight's. All the sunlight above the gap would give 11.0 mA/cm² and 19.0%, which is Shockley and Queisser's limit. Defects, reflection and transport are left out.

| Thickness (nm) | J (mA/cm²) | Share of the light above the gap (%) | V (V) | Fill factor | Efficiency (%) |
| --- | --- | --- | --- | --- | --- |
| 50 | 2.14 | 19 | 1.824 | 0.926 | 3.6 |
| 100 | 3.69 | 34 | 1.838 | 0.927 | 6.3 |
| 200 | 5.74 | 52 | 1.850 | 0.927 | 9.8 |
| 500 | 8.35 | 76 | 1.859 | 0.927 | 14.4 |
| 1000 | 9.57 | 87 | 1.863 | 0.928 | 16.5 |
| 2000 | 10.16 | 92 | 1.864 | 0.928 | 17.6 |
| 5000 | 10.44 | 95 | 1.865 | 0.928 | 18.1 |

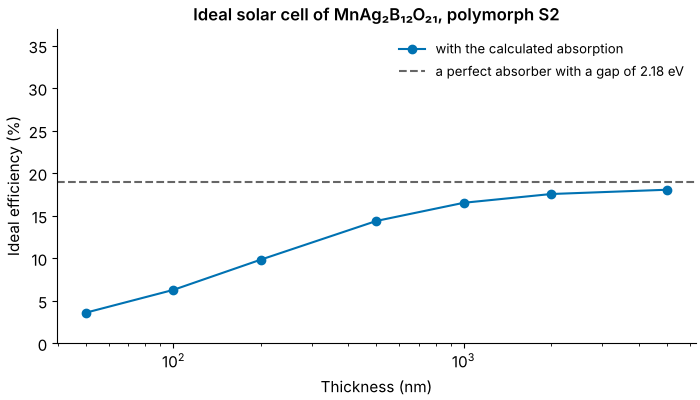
An ideal solar cell's efficiency against the film's thickness, with two passes of the light and a perfect absorber's dark current.

#### Error bars

Each value was found again from the coarser mesh's spectrum, and with the gap raised by its own error bar. Its error bar is the root of the sum of the two changes' squares. That covers the sampling of the Brillouin zone alone. The last column has each value with r²SCAN+rVV10+U's own gap, and so shows how much it hangs on the functional. Neither covers excitons, local fields or the lattice's motion.

|  | Finer mesh | Coarser mesh | Gap raised by its error bar | ± | With no shift |
| --- | --- | --- | --- | --- | --- |
| Mean electronic permittivity after the shift | 2.914 | 2.915 | 2.912 | 0.003 | 3.290 |
| Least principal permittivity | 2.573 | 2.574 | 2.572 | 0.002 | 2.782 |
| Greatest principal permittivity | 3.098 | 3.098 | 3.094 | 0.003 | 3.563 |
| Mean index at 589 nm | 1.8462 | 1.8489 | 1.8373 | 0.0093 | – |
| Birefringence at 589 nm without local fields | 0.3445 | 0.3556 | 0.3315 | 0.0171 | – |
| Energy at which absorption first reaches 1 per µm (eV) | 2.209 | 2.209 | 2.225 | 0.016 | 0.879 |
| Absorption 0.5 eV above the least direct gap (1/µm) | 2.55 | 2.48 | 2.58 | 0.07 | 1.27 |
| Absorption 1 eV above the least direct gap (1/µm) | 1.32 | 1.27 | 1.33 | 0.05 | 0.75 |
| Ideal solar efficiency of a 500 nm film (%) | 14.39 | 14.50 | 14.10 | 0.31 | 16.86 |
| Ideal solar efficiency of a 2 µm film (%) | 17.56 | 17.66 | 17.26 | 0.31 | 24.85 |
| Solar limit of a perfect absorber with the same gap (%) | 19.01 | 19.01 | 18.73 | 0.29 | 27.20 |
| Reflectance at 589 nm (%) | 8.86 | 8.90 | 8.73 | 0.14 | 9.30 |

The error bar of HSE06's gaps is the 0.0138 eV between its two meshes, and covers the mesh alone.

#### Limits

The run with spin–orbit coupling gave no result, because the electrons didn't settle.

The shift rests on HSE06. Another hybrid can give another gap, which the error bars don't cover.

Local fields differ between the axes, so they can change the birefringence by far more than its error bar here. A self-consistent response to a field includes them, and this spectrum doesn't.

Gaussians at a few k-points give the absorption just above the edge as separate bumps, and what they spill under the least direct gap is cut from ε₂ but kept in ε₁. So the onset and any thin film's efficiency are rough.

Transitions within an open shell (d–d or f–f), which are weak but can set a crystal's colour, aren't described by independent electrons. Nor are the multiplets and the pull of a hole left in such a shell, so an edge that starts on one is rough.



Further known sources of error: the limited number of empty bands.

## Carrier masses of MnAg2B12O21 (S2)

The bands are VASP's, in r²SCAN, with a Hubbard U where the polymorph has one.

The values are those of state S2, which stands for the polymorph.

### The bands

The cell, in Å, is the one relaxed in r²SCAN+rVV10, with 36 atoms. Tensors below are in its Cartesian frame, directions in square brackets are the nearest short multiples of its vectors, within 8°, and k-points are fractions of its reciprocal vectors.

```
    4.6666    -0.0043     0.0030
   -0.1278     9.2698    -0.0033
    0.0008    -4.6271     8.2009
```

The density was found in r²SCAN+U without spin–orbit coupling, in VASP, with plane waves to 500 eV on a 6×3×3 mesh. rVV10, which serves the forces, is left out. U − J is 1.6 eV on Mn d, as fixed by matching HSE06's moment in this compound. The moments were started parallel, which needn't be the lowest order, and the cell ended with 3.0 μB. That state is kept at every temperature. That parts the two spins' edges by 7 meV for holes and over 1.2 eV for electrons. Once heat disorders the moments both spins would count alike, which can double a band's effective density of states and add up to (k/e) ln 2 to the size of its Seebeck coefficient.

VASP printed these iterations, with the energy, its change and the residuals:

```
       N       E                     dE             d eps       ncg     rms          rms(c)
DAV:   1     0.332471418131E+04    0.33247E+04   -0.10835E+05 19542   0.169E+03
DAV:   2     0.298845162853E+02   -0.32948E+04   -0.30647E+04 22826   0.859E+02
DAV:   3    -0.433019874788E+03   -0.46290E+03   -0.44362E+03 28840   0.323E+02
DAV:   4    -0.464954079928E+03   -0.31934E+02   -0.31157E+02 30592   0.987E+01
DAV:   5    -0.466601459167E+03   -0.16474E+01   -0.16009E+01 24728   0.172E+01
DAV:   6    -0.466814584141E+03   -0.21312E+00   -0.21047E+00 30080   0.872E+00    0.377E+01
DAV:   7    -0.357695160076E+03    0.10912E+03   -0.58643E+01 28112   0.643E+01    0.230E+01
DAV:   8    -0.351439750407E+03    0.62554E+01   -0.20898E+01 29592   0.228E+01    0.133E+01
DAV:   9    -0.349459839030E+03    0.19799E+01   -0.73135E+00 30016   0.334E+01    0.902E+00
DAV:  10    -0.349493081882E+03   -0.33243E-01   -0.15576E+00 28800   0.220E+01    0.597E+00
DAV:  11    -0.349417381860E+03    0.75700E-01   -0.11031E+00 29890   0.126E+01    0.323E+00
DAV:  12    -0.349511459496E+03   -0.94078E-01   -0.22428E-01 30408   0.480E+00    0.131E+00
DAV:  13    -0.349521529079E+03   -0.10070E-01   -0.57913E-02 30178   0.403E+00    0.493E-01
DAV:  14    -0.349522090780E+03   -0.56170E-03   -0.14864E-02 29322   0.139E+00    0.244E-01
DAV:  15    -0.349523700553E+03   -0.16098E-02   -0.33655E-03 30074   0.908E-01    0.156E-01
DAV:  16    -0.349523686873E+03    0.13680E-04   -0.69009E-04 24968   0.395E-01    0.659E-02
DAV:  17    -0.349523746777E+03   -0.59904E-04   -0.64172E-04 25026   0.243E-01    0.393E-02
DAV:  18    -0.349523741781E+03    0.49960E-05   -0.39352E-05 11828   0.129E-01
   1 F= -.34952374E+03 E0= -.34952374E+03  d E =-.222529E-23  mag=     3.0004
```

Transport needs the bands' slopes within a few kT of each edge, which a uniform mesh smooths over where a valley is narrow. So the levels were found on a 10×6×6 mesh. No band bends sharply enough near an edge to need a finer spacing there. The mesh has 184 distinct k-points. 20 valence and 2 conduction levels come within 1.2 eV of the edges, and BoltzTraP2 fitted each by a Fourier series that reaches 91 Å in real space. The density, the levels and the fit took 4695 s on 16 CPUs (AMD EPYC).

These are the levels in eV that VASP returned at the 160 k-points that come nearest to either edge, with the nearest first. V1 is the highest valence level and C1 the lowest conduction level.

| k | V3 | V2 | V1 | C1 | C2 |
| --- | --- | --- | --- | --- | --- |
| (0, 0, 0) | 2.6485 | 2.6852 | 2.6867 | 3.6077 | 4.3823 |
| (0.2, 0.333, 0.333) | 2.6034 | 2.7492 | 2.7559 | 3.6429 | 4.4126 |
| (0.1, 0.333, 0.333) | 2.6055 | 2.7477 | 2.7546 | 3.6417 | 4.4136 |
| (0.2, 0.333, 0.5) | 2.6059 | 2.7466 | 2.7545 | 3.6323 | 4.4109 |
| (0.1, 0, 0) | 2.6514 | 2.6852 | 2.6884 | 3.6116 | 4.3847 |
| (0.1, 0.333, 0.5) | 2.6034 | 2.7463 | 2.7539 | 3.6316 | 4.4097 |
| (0.1, 0.167, −0.167) | 2.6353 | 2.7069 | 2.7122 | 3.6124 | 4.3917 |
| (0, 0.167, −0.167) | 2.6273 | 2.7065 | 2.7110 | 3.6126 | 4.3889 |
| (0.2, 0.5, 0.333) | 2.5932 | 2.7430 | 2.7525 | 3.6388 | 4.4099 |
| (0.1, 0.5, 0.333) | 2.5909 | 2.7427 | 2.7514 | 3.6349 | 4.4101 |
| (0, 0.5, 0.5) | 2.5943 | 2.7430 | 2.7508 | 3.6277 | 4.4093 |
| (0.3, 0.333, 0.333) | 2.6117 | 2.7441 | 2.7506 | 3.6421 | 4.4114 |
| (0.1, 0.5, 0.5) | 2.5974 | 2.7423 | 2.7505 | 3.6281 | 4.4092 |
| (0, 0.167, 0) | 2.6381 | 2.6958 | 2.6995 | 3.6154 | 4.3900 |
| (0.1, 0.167, 0) | 2.6448 | 2.6989 | 2.7022 | 3.6154 | 4.3921 |
| (0, 0, 0.167) | 2.6530 | 2.6938 | 2.6951 | 3.6158 | 4.3885 |
| (0.3, 0.333, 0.5) | 2.6149 | 2.7416 | 2.7498 | 3.6321 | 4.4127 |
| (0.3, 0.5, 0.333) | 2.6036 | 2.7399 | 2.7493 | 3.6407 | 4.4108 |
| (0, 0.333, 0.5) | 2.6080 | 2.7416 | 2.7491 | 3.6309 | 4.4087 |
| (0.2, 0.5, 0.5) | 2.6059 | 2.7400 | 2.7488 | 3.6291 | 4.4098 |
| (0.2, 0.167, 0.5) | 2.6278 | 2.7400 | 2.7477 | 3.6368 | 4.4093 |
| (0, 0.5, 0.333) | 2.5989 | 2.7399 | 2.7474 | 3.6307 | 4.4102 |
| (0.1, 0.167, 0.5) | 2.6303 | 2.7404 | 2.7473 | 3.6374 | 4.4083 |
| (0.1, 0, 0.167) | 2.6536 | 2.6954 | 2.6970 | 3.6185 | 4.3899 |
| (0, 0.333, 0.333) | 2.6177 | 2.7402 | 2.7472 | 3.6393 | 4.4133 |
| (0.1, 0, −0.167) | 2.6557 | 2.6915 | 2.6956 | 3.6187 | 4.3906 |
| (0.1, −0.167, 0.167) | 2.6259 | 2.7050 | 2.7114 | 3.6187 | 4.3897 |
| (0.2, 0.167, −0.167) | 2.6441 | 2.7062 | 2.7141 | 3.6187 | 4.3979 |
| (0.1, 0.333, −0.167) | 2.6239 | 2.7204 | 2.7258 | 3.6198 | 4.4017 |
| (0.3, 0.5, 0.5) | 2.6164 | 2.7361 | 2.7451 | 3.6299 | 4.4118 |
| (0.1, 0.333, −0.333) | 2.6111 | 2.7334 | 2.7403 | 3.6207 | 4.4038 |
| (0.1, −0.167, 0) | 2.6362 | 2.6933 | 2.7001 | 3.6220 | 4.3909 |
| (0.2, 0.167, 0) | 2.6515 | 2.7013 | 2.7069 | 3.6221 | 4.3972 |
| (0.2, 0, 0) | 2.6571 | 2.6846 | 2.6916 | 3.6222 | 4.3917 |
| (0.2, 0.333, −0.333) | 2.6213 | 2.7321 | 2.7397 | 3.6222 | 4.4069 |
| (0, 0.333, −0.333) | 2.6034 | 2.7326 | 2.7398 | 3.6225 | 4.4024 |
| (0, 0.333, −0.167) | 2.6101 | 2.7205 | 2.7270 | 3.6226 | 4.4006 |
| (0.2, 0.333, −0.167) | 2.6373 | 2.7194 | 2.7254 | 3.6227 | 4.4044 |
| (0.2, 0.5, 0.167) | 2.6024 | 2.7342 | 2.7427 | 3.6463 | 4.4099 |
| (0.4, 0.5, 0.333) | 2.6170 | 2.7341 | 2.7427 | 3.6395 | 4.4121 |
| (0.1, −0.333, 0.5) | 2.6175 | 2.7343 | 2.7425 | 3.6306 | 4.4076 |
| (0, 0.167, −0.333) | 2.6305 | 2.7224 | 2.7278 | 3.6233 | 4.3976 |
| (0.1, 0.167, −0.333) | 2.6307 | 2.7252 | 2.7315 | 3.6233 | 4.3998 |
| (0.2, 0.167, 0.333) | 2.6310 | 2.7363 | 2.7423 | 3.6405 | 4.4087 |
| (0.1, 0.5, −0.333) | 2.6135 | 2.7353 | 2.7422 | 3.6277 | 4.4097 |
| (0.3, 0.5, 0.167) | 2.6097 | 2.7336 | 2.7417 | 3.6503 | 4.4085 |
| (0, 0.167, 0.5) | 2.6383 | 2.7345 | 2.7414 | 3.6371 | 4.4073 |
| (0.1, 0.167, 0.333) | 2.6343 | 2.7356 | 2.7414 | 3.6404 | 4.4088 |
| (0.3, 0.167, 0.5) | 2.6329 | 2.7325 | 2.7414 | 3.6350 | 4.4106 |
| (0.4, 0.333, 0.5) | 2.6260 | 2.7327 | 2.7413 | 3.6312 | 4.4142 |
| (0.2, 0.333, 0.167) | 2.6178 | 2.7355 | 2.7410 | 3.6433 | 4.4103 |
| (0.4, 0.5, 0.5) | 2.6244 | 2.7321 | 2.7408 | 3.6301 | 4.4142 |
| (0.4, 0.333, 0.333) | 2.6259 | 2.7342 | 2.7404 | 3.6396 | 4.4105 |
| (0.2, 0, 0.167) | 2.6577 | 2.6948 | 2.6994 | 3.6259 | 4.3948 |
| (0.1, 0.5, 0.167) | 2.6021 | 2.7320 | 2.7398 | 3.6407 | 4.4115 |
| (0.1, −0.167, 0.333) | 2.6341 | 2.7172 | 2.7237 | 3.6260 | 4.3976 |
| (0.2, 0.167, −0.333) | 2.6337 | 2.7248 | 2.7330 | 3.6260 | 4.4040 |
| (0.3, 0.333, 0.167) | 2.6238 | 2.7340 | 2.7397 | 3.6462 | 4.4085 |
| (0.3, 0.333, −0.333) | 2.6296 | 2.7283 | 2.7369 | 3.6263 | 4.4111 |
| (0.2, 0, −0.167) | 2.6587 | 2.6896 | 2.6981 | 3.6266 | 4.3961 |
| (0.1, −0.333, 0.333) | 2.6024 | 2.7303 | 2.7390 | 3.6270 | 4.4021 |
| (0.5, 0.5, 0.5) | 2.6273 | 2.7303 | 2.7389 | 3.6301 | 4.4154 |
| (0.2, 0.5, −0.333) | 2.6282 | 2.7301 | 2.7368 | 3.6272 | 4.4094 |
| (0.2, −0.333, 0.333) | 2.6087 | 2.7270 | 2.7379 | 3.6323 | 4.4035 |
| (0.4, 0.5, 0.167) | 2.6213 | 2.7301 | 2.7373 | 3.6508 | 4.4078 |
| (0, 0.167, 0.167) | 2.6493 | 2.7044 | 2.7078 | 3.6288 | 4.3998 |
| (0.3, 0.5, −0.333) | 2.6372 | 2.7258 | 2.7323 | 3.6288 | 4.4104 |
| (0.2, −0.167, 0.167) | 2.6312 | 2.7025 | 2.7122 | 3.6290 | 4.3944 |
| (0.1, 0.333, 0.167) | 2.6192 | 2.7314 | 2.7367 | 3.6403 | 4.4117 |
| (0.1, 0.167, 0.167) | 2.6437 | 2.7127 | 2.7161 | 3.6293 | 4.4008 |
| (0.1, −0.333, −0.333) | 2.6343 | 2.7291 | 2.7363 | 3.6372 | 4.4114 |
| (0.3, 0.167, 0.333) | 2.6365 | 2.7294 | 2.7363 | 3.6396 | 4.4086 |
| (0.1, 0.333, 0) | 2.6312 | 2.7159 | 2.7201 | 3.6295 | 4.4058 |
| (0.3, 0.167, −0.167) | 2.6483 | 2.7035 | 2.7144 | 3.6295 | 4.4061 |
| (0.1, −0.333, 0.167) | 2.6032 | 2.7202 | 2.7291 | 3.6299 | 4.4005 |
| (0.5, 0.5, 0.333) | 2.6292 | 2.7283 | 2.7358 | 3.6363 | 4.4129 |
| (0.2, −0.167, 0.333) | 2.6409 | 2.7103 | 2.7195 | 3.6300 | 4.3996 |
| (0.3, 0.167, −0.333) | 2.6382 | 2.7198 | 2.7303 | 3.6300 | 4.4094 |
| (0.2, −0.333, 0.5) | 2.6284 | 2.7263 | 2.7357 | 3.6307 | 4.4071 |
| (0.3, −0.333, 0.333) | 2.6183 | 2.7233 | 2.7356 | 3.6364 | 4.4071 |
| (0.4, −0.333, 0.5) | 2.6398 | 2.7188 | 2.7287 | 3.6302 | 4.4114 |
| (0.3, 0.333, −0.167) | 2.6434 | 2.7175 | 2.7251 | 3.6303 | 4.4081 |
| (0.5, 0.333, 0.5) | 2.6353 | 2.7238 | 2.7331 | 3.6303 | 4.4139 |
| (0, 0.333, 0) | 2.6262 | 2.7114 | 2.7165 | 3.6304 | 4.4054 |
| (0.3, −0.333, 0.5) | 2.6371 | 2.7200 | 2.7301 | 3.6305 | 4.4085 |
| (0.5, 0.167, 0.5) | 2.6549 | 2.7063 | 2.7183 | 3.6308 | 4.4106 |
| (0.5, 0, 0.5) | 2.6691 | 2.6906 | 2.7068 | 3.6310 | 4.4091 |
| (0, 0.5, 0.167) | 2.6121 | 2.7282 | 2.7346 | 3.6358 | 4.4121 |
| (0.4, −0.167, 0.5) | 2.6627 | 2.6982 | 2.7115 | 3.6314 | 4.4085 |
| (0.4, 0.333, −0.333) | 2.6330 | 2.7234 | 2.7332 | 3.6315 | 4.4146 |
| (0, 0.167, 0.333) | 2.6451 | 2.7278 | 2.7339 | 3.6398 | 4.4084 |
| (0, 0, 0.333) | 2.6562 | 2.7152 | 2.7194 | 3.6319 | 4.4005 |
| (0.1, −0.167, −0.167) | 2.6577 | 2.6945 | 2.6999 | 3.6321 | 4.3996 |
| (0.4, 0.5, −0.333) | 2.6372 | 2.7249 | 2.7316 | 3.6322 | 4.4120 |
| (0, 0, 0.5) | 2.6570 | 2.7270 | 2.7334 | 3.6400 | 4.4065 |
| (0.4, 0.333, 0.167) | 2.6331 | 2.7275 | 2.7334 | 3.6478 | 4.4071 |
| (0.4, 0.167, 0.5) | 2.6433 | 2.7198 | 2.7301 | 3.6324 | 4.4114 |
| (0.4, 0, 0.5) | 2.6647 | 2.6978 | 2.7123 | 3.6325 | 4.4085 |
| (0.1, 0, −0.333) | 2.6574 | 2.7131 | 2.7191 | 3.6326 | 4.4014 |
| (0.1, 0, 0.333) | 2.6543 | 2.7152 | 2.7200 | 3.6327 | 4.4007 |
| (0.1, 0, 0.5) | 2.6558 | 2.7256 | 2.7329 | 3.6398 | 4.4065 |
| (0.4, −0.333, 0.333) | 2.6264 | 2.7203 | 2.7327 | 3.6377 | 4.4119 |
| (0.2, 0.167, 0.167) | 2.6436 | 2.7165 | 2.7212 | 3.6331 | 4.4027 |
| (0.2, 0.333, 0) | 2.6367 | 2.7198 | 2.7247 | 3.6332 | 4.4061 |
| (0.1, −0.167, 0.5) | 2.6477 | 2.7244 | 2.7325 | 3.6366 | 4.4062 |
| (0.2, −0.167, 0) | 2.6397 | 2.6915 | 2.7020 | 3.6333 | 4.3951 |
| (0.3, −0.167, 0.5) | 2.6622 | 2.7013 | 2.7140 | 3.6334 | 4.4063 |
| (0.1, 0.5, −0.167) | 2.6272 | 2.7238 | 2.7291 | 3.6336 | 4.4111 |
| (0.3, 0.167, 0) | 2.6543 | 2.7008 | 2.7095 | 3.6336 | 4.4039 |
| (0.3, −0.167, 0.333) | 2.6475 | 2.7035 | 2.7159 | 3.6337 | 4.4043 |
| (0.4, 0.167, −0.333) | 2.6430 | 2.7113 | 2.7241 | 3.6337 | 4.4135 |
| (0.5, 0.5, 0.167) | 2.6330 | 2.7252 | 2.7316 | 3.6480 | 4.4076 |
| (0.2, 0, 0.333) | 2.6553 | 2.7111 | 2.7181 | 3.6342 | 4.4023 |
| (0.5, 0.333, −0.333) | 2.6315 | 2.7202 | 2.7315 | 3.6358 | 4.4151 |
| (0.2, 0, −0.333) | 2.6571 | 2.7095 | 2.7189 | 3.6344 | 4.4036 |
| (0.2, 0.5, −0.167) | 2.6405 | 2.7203 | 2.7253 | 3.6346 | 4.4092 |
| (0.2, −0.333, 0.167) | 2.6060 | 2.7195 | 2.7307 | 3.6392 | 4.4019 |
| (0.3, −0.333, −0.333) | 2.6561 | 2.7109 | 2.7183 | 3.6351 | 4.4079 |
| (0.4, −0.333, −0.333) | 2.6526 | 2.7130 | 2.7198 | 3.6352 | 4.4082 |
| (0.4, 0.5, 0) | 2.6338 | 2.7241 | 2.7305 | 3.6525 | 4.4055 |
| (0.5, 0.5, 0) | 2.6349 | 2.7242 | 2.7304 | 3.6537 | 4.4050 |
| (0.2, −0.167, 0.5) | 2.6559 | 2.7121 | 2.7226 | 3.6354 | 4.4055 |
| (0.3, 0, 0.167) | 2.6617 | 2.6908 | 2.6995 | 3.6354 | 4.4020 |
| (0.3, 0, 0.333) | 2.6601 | 2.7028 | 2.7127 | 3.6354 | 4.4051 |
| (0.3, −0.333, 0.167) | 2.6147 | 2.7181 | 2.7302 | 3.6471 | 4.4052 |
| (0.3, 0, 0.5) | 2.6577 | 2.7103 | 2.7223 | 3.6356 | 4.4074 |
| (0.3, 0.5, 0) | 2.6307 | 2.7234 | 2.7300 | 3.6489 | 4.4071 |
| (0.2, −0.333, −0.333) | 2.6488 | 2.7177 | 2.7253 | 3.6358 | 4.4090 |
| (0.1, −0.333, 0) | 2.6242 | 2.7085 | 2.7163 | 3.6359 | 4.4046 |
| (0.5, 0.167, −0.333) | 2.6475 | 2.7034 | 2.7179 | 3.6359 | 4.4138 |
| (0.2, 0, 0.5) | 2.6546 | 2.7202 | 2.7298 | 3.6383 | 4.4066 |
| (0.4, 0, 0.333) | 2.6654 | 2.6927 | 2.7061 | 3.6360 | 4.4083 |
| (0.4, −0.167, 0.333) | 2.6499 | 2.7004 | 2.7148 | 3.6360 | 4.4101 |
| (0.3, 0, −0.333) | 2.6582 | 2.7029 | 2.7156 | 3.6361 | 4.4068 |
| (0.3, 0, 0) | 2.6606 | 2.6822 | 2.6931 | 3.6363 | 4.4015 |
| (0.5, 0, 0.333) | 2.6662 | 2.6881 | 2.7043 | 3.6364 | 4.4103 |
| (0.3, 0, −0.167) | 2.6599 | 2.6868 | 2.6992 | 3.6367 | 4.4040 |
| (0.4, 0, −0.333) | 2.6621 | 2.6939 | 2.7093 | 3.6367 | 4.4096 |
| (0.5, 0.333, 0.333) | 2.6408 | 2.7223 | 2.7287 | 3.6368 | 4.4094 |
| (0.5, 0.167, 0.333) | 2.6596 | 2.7028 | 2.7132 | 3.6369 | 4.4081 |
| (0, 0.333, 0.167) | 2.6283 | 2.7231 | 2.7284 | 3.6388 | 4.4117 |
| (0.4, −0.167, −0.333) | 2.6691 | 2.6924 | 2.7049 | 3.6374 | 4.4070 |
| (0, 0.5, 0) | 2.6221 | 2.7180 | 2.7234 | 3.6378 | 4.4131 |
| (0.2, 0.5, 0) | 2.6265 | 2.7215 | 2.7279 | 3.6440 | 4.4096 |
| (0.4, 0.167, 0.333) | 2.6474 | 2.7170 | 2.7253 | 3.6379 | 4.4086 |
| (0.4, −0.333, 0.167) | 2.6244 | 2.7161 | 2.7278 | 3.6505 | 4.4092 |
| (0.2, −0.167, −0.167) | 2.6638 | 2.6870 | 2.6960 | 3.6383 | 4.4009 |
| (0.3, 0.5, −0.167) | 2.6460 | 2.7192 | 2.7244 | 3.6383 | 4.4080 |
| (0.3, −0.167, −0.333) | 2.6717 | 2.6926 | 2.7050 | 3.6386 | 4.4060 |
| (0.3, 0.333, 0) | 2.6405 | 2.7208 | 2.7270 | 3.6401 | 4.4067 |
| (0.3, 0.167, 0.167) | 2.6475 | 2.7140 | 2.7207 | 3.6388 | 4.4052 |
| (0.4, 0.5, −0.167) | 2.6424 | 2.7211 | 2.7268 | 3.6433 | 4.4076 |
| (0.2, −0.167, −0.333) | 2.6676 | 2.7024 | 2.7121 | 3.6393 | 4.4061 |
| (0.1, −0.333, −0.167) | 2.6409 | 2.7134 | 2.7192 | 3.6395 | 4.4099 |
| (0.1, −0.167, −0.333) | 2.6580 | 2.7154 | 2.7227 | 3.6395 | 4.4072 |
| (0.1, 0.5, 0) | 2.6232 | 2.7191 | 2.7249 | 3.6396 | 4.4121 |
| (0.3, −0.167, 0.167) | 2.6381 | 2.6990 | 2.7118 | 3.6397 | 4.4020 |
| (0.4, 0.333, 0) | 2.6409 | 2.7184 | 2.7260 | 3.6478 | 4.4074 |
| (0.4, 0.333, −0.167) | 2.6409 | 2.7157 | 2.7248 | 3.6399 | 4.4112 |
| (0.5, 0.333, −0.167) | 2.6333 | 2.7150 | 2.7255 | 3.6477 | 4.4118 |

BoltzTraP2 returned 2.7580 eV for the valence band's top and 3.6077 eV for the conduction band's bottom. Their difference is a gap of 0.850 eV, against 0.974 eV in the run that relaxed the cell, which had rVV10 and other settings, and no Hubbard term. The gap is left as it is, with no hybrid's correction.

A series can swing between its points, so 40 further k-points beside the edges were calculated and kept out of the fit:

| k | V1 calculated | V1 fitted | C1 calculated | C1 fitted |
| --- | --- | --- | --- | --- |
| (0.003, −0.012, −0.007) | 2.6868 | 2.6868 | 3.6078 | 3.6078 |
| (−0.016, −0.009, 0.019) | 2.6870 | 2.6870 | 3.6078 | 3.6078 |
| (−0.01, 0.032, −0.047) | 2.6888 | 2.6884 | 3.6082 | 3.6082 |
| (−0.041, 0.059, 0.038) | 2.6884 | 2.6889 | 3.6113 | 3.6114 |
| (0.003, −0.012, 0.159) | 2.6949 | 2.6947 | 3.6145 | 3.6145 |
| (−0.016, −0.009, 0.185) | 2.6976 | 2.6973 | 3.6170 | 3.6170 |
| (−0.01, 0.032, 0.119) | 2.6898 | 2.6909 | 3.6139 | 3.6139 |
| (−0.041, 0.059, 0.205) | 2.6989 | 2.7001 | 3.6242 | 3.6242 |
| (0.003, 0.155, −0.174) | 2.7103 | 2.7102 | 3.6125 | 3.6125 |
| (−0.016, 0.158, −0.148) | 2.7084 | 2.7082 | 3.6124 | 3.6125 |
| (−0.01, 0.199, −0.214) | 2.7186 | 2.7190 | 3.6153 | 3.6153 |
| (−0.041, 0.226, −0.129) | 2.7144 | 2.7146 | 3.6174 | 3.6175 |
| (0.103, −0.012, −0.007) | 2.6885 | 2.6885 | 3.6122 | 3.6122 |
| (0.084, −0.009, 0.019) | 2.6883 | 2.6882 | 3.6107 | 3.6107 |
| (0.09, 0.032, −0.047) | 2.6898 | 2.6897 | 3.6106 | 3.6106 |
| (0.059, 0.059, 0.038) | 2.6890 | 2.6897 | 3.6106 | 3.6106 |
| (0.103, 0.155, −0.174) | 2.7117 | 2.7116 | 3.6128 | 3.6127 |
| (0.084, 0.158, −0.148) | 2.7092 | 2.7091 | 3.6114 | 3.6114 |
| (0.09, 0.199, −0.214) | 2.7198 | 2.7202 | 3.6140 | 3.6140 |
| (0.059, 0.226, −0.129) | 2.7143 | 2.7143 | 3.6135 | 3.6135 |
| (0.103, 0.322, 0.326) | 2.7540 | 2.7540 | 3.6421 | 3.6421 |
| (0.084, 0.325, 0.352) | 2.7546 | 2.7546 | 3.6409 | 3.6409 |
| (0.09, 0.365, 0.286) | 2.7516 | 2.7515 | 3.6420 | 3.6420 |
| (0.059, 0.392, 0.371) | 2.7542 | 2.7542 | 3.6370 | 3.6370 |
| (0.103, 0.322, 0.493) | 2.7543 | 2.7543 | 3.6326 | 3.6326 |
| (0.084, 0.325, −0.481) | 2.7521 | 2.7522 | 3.6304 | 3.6303 |
| (0.09, 0.365, 0.453) | 2.7556 | 2.7555 | 3.6338 | 3.6338 |
| (0.059, 0.392, −0.462) | 2.7506 | 2.7505 | 3.6273 | 3.6273 |
| (0.203, 0.322, 0.326) | 2.7552 | 2.7551 | 3.6432 | 3.6432 |
| (0.184, 0.325, 0.352) | 2.7568 | 2.7567 | 3.6422 | 3.6421 |
| (0.19, 0.365, 0.286) | 2.7540 | 2.7539 | 3.6443 | 3.6443 |
| (0.159, 0.392, 0.371) | 2.7576 | 2.7575 | 3.6394 | 3.6393 |
| (0.203, 0.322, 0.493) | 2.7549 | 2.7548 | 3.6332 | 3.6332 |
| (0.184, 0.325, −0.481) | 2.7535 | 2.7535 | 3.6310 | 3.6310 |
| (0.19, 0.365, 0.453) | 2.7568 | 2.7567 | 3.6349 | 3.6349 |
| (0.159, 0.392, −0.462) | 2.7516 | 2.7515 | 3.6279 | 3.6279 |
| (0.203, 0.488, 0.326) | 2.7530 | 2.7530 | 3.6398 | 3.6398 |
| (0.184, 0.491, 0.352) | 2.7534 | 2.7534 | 3.6375 | 3.6375 |
| (0.19, −0.468, 0.286) | 2.7490 | 2.7490 | 3.6399 | 3.6399 |
| (0.159, −0.441, 0.371) | 2.7488 | 2.7487 | 3.6329 | 3.6328 |

Over all the bands, weighted by how near each level is to its edge, the root mean square miss is 0.2 meV. The series overshoots the calculated edges by 2 meV at most.

### Valleys and band edges

A valley is a minimum of a band's distance from the gap. Minima with a barrier of under 15 meV between them count as one valley, which is placed at a point of symmetry if it holds one, and its depth is that of its lowest point. These lie within 0.3 eV of their edge. Copies are those that symmetry makes, less any that are joined in that way, and more copies or bands hold more carriers at the same energy. Each band here holds one electron to a cell, since the two spins are counted apart.

| Carriers | k | Depth (eV) | Copies | Bands |
| --- | --- | --- | --- | --- |
| holes | (0, 0.5, 0.5) | 0.000 | 1 | 2 |
| holes | (0.5, 0, 0.5) | 0.086 | 1 | 2 |
| electrons | (0, 0, 0) | 0.000 | 1 | 1 |

The highest valence band is 0.07 eV wide among the calculated points, and the lowest conduction band 0.05 eV.

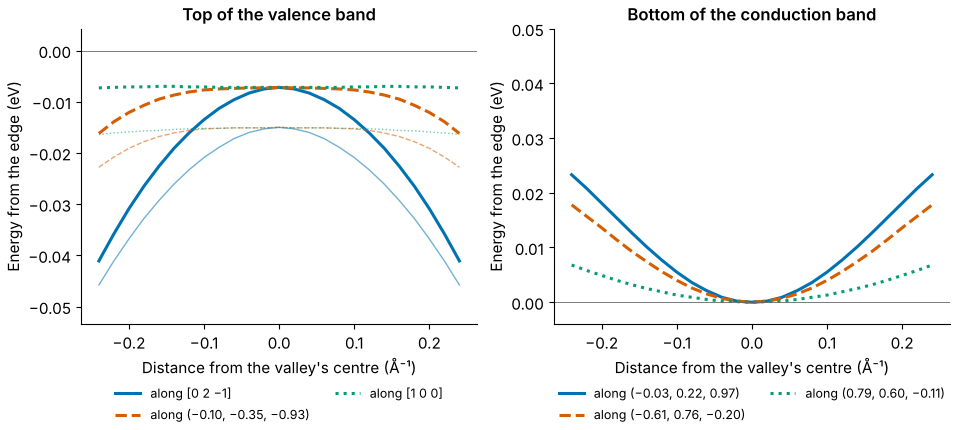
The interpolated bands of MnAg2B12O21 (S2) near each edge, in r²SCAN+U, along the three principal axes of that side's conductivity. Thick lines are the band at the edge, and thin ones any of the next three that come into view. The two panels have their own scales.

The band at the holes' edge, in eV from that edge, through k = (0, 0.5, 0.5):

| Distance (Å⁻¹) | Along [0 2 −1] | Along (−0.10, −0.35, −0.93) | Along [1 0 0] |
| --- | --- | --- | --- |
| −0.24 | −0.0411 | −0.0162 | −0.0073 |
| −0.22 | −0.0358 | −0.0139 | −0.0072 |
| −0.20 | −0.0309 | −0.0121 | −0.0071 |
| −0.18 | −0.0265 | −0.0107 | −0.0071 |
| −0.16 | −0.0226 | −0.0095 | −0.0070 |
| −0.14 | −0.0191 | −0.0087 | −0.0070 |
| −0.12 | −0.0161 | −0.0081 | −0.0071 |
| −0.10 | −0.0135 | −0.0077 | −0.0071 |
| −0.08 | −0.0113 | −0.0075 | −0.0072 |
| −0.06 | −0.0096 | −0.0074 | −0.0072 |
| −0.04 | −0.0083 | −0.0073 | −0.0072 |
| −0.02 | −0.0075 | −0.0073 | −0.0072 |
| 0.00 | −0.0072 | −0.0072 | −0.0072 |
| 0.02 | −0.0075 | −0.0073 | −0.0072 |
| 0.04 | −0.0083 | −0.0073 | −0.0072 |
| 0.06 | −0.0096 | −0.0074 | −0.0072 |
| 0.08 | −0.0113 | −0.0075 | −0.0072 |
| 0.10 | −0.0135 | −0.0077 | −0.0071 |
| 0.12 | −0.0161 | −0.0081 | −0.0071 |
| 0.14 | −0.0191 | −0.0087 | −0.0070 |
| 0.16 | −0.0226 | −0.0095 | −0.0070 |
| 0.18 | −0.0265 | −0.0107 | −0.0071 |
| 0.20 | −0.0309 | −0.0121 | −0.0071 |
| 0.22 | −0.0358 | −0.0139 | −0.0072 |
| 0.24 | −0.0411 | −0.0162 | −0.0073 |

Its rise is its mean move away from the gap at ±0.04 Å⁻¹, and a parabola has m/mₑ = 3.81 eV Å² × k² over that rise. These masses are the fitted series' at this one point, and the next section's average over all the warm carriers.

| Along | Rise (meV) | Mass (mₑ) |
| --- | --- | --- |
| [0 2 −1] | 1.10 | 5.5 |
| (−0.10, −0.35, −0.93) | 0.10 | flat |
| [1 0 0] | 0.00 | flat |

The band at the electrons' edge, in eV from that edge, through k = (0, 0, 0):

| Distance (Å⁻¹) | Along (−0.03, 0.22, 0.97) | Along (−0.61, 0.76, −0.20) | Along (0.79, 0.60, −0.11) |
| --- | --- | --- | --- |
| −0.24 | 0.0233 | 0.0178 | 0.0068 |
| −0.22 | 0.0208 | 0.0157 | 0.0058 |
| −0.20 | 0.0181 | 0.0136 | 0.0049 |
| −0.18 | 0.0154 | 0.0114 | 0.0040 |
| −0.16 | 0.0127 | 0.0093 | 0.0032 |
| −0.14 | 0.0101 | 0.0074 | 0.0025 |
| −0.12 | 0.0077 | 0.0056 | 0.0019 |
| −0.10 | 0.0055 | 0.0040 | 0.0013 |
| −0.08 | 0.0036 | 0.0026 | 0.0009 |
| −0.06 | 0.0021 | 0.0015 | 0.0005 |
| −0.04 | 0.0009 | 0.0007 | 0.0002 |
| −0.02 | 0.0002 | 0.0002 | 0.0001 |
| 0.00 | 0.0000 | 0.0000 | 0.0000 |
| 0.02 | 0.0002 | 0.0002 | 0.0001 |
| 0.04 | 0.0009 | 0.0007 | 0.0002 |
| 0.06 | 0.0021 | 0.0015 | 0.0005 |
| 0.08 | 0.0036 | 0.0026 | 0.0009 |
| 0.10 | 0.0055 | 0.0040 | 0.0013 |
| 0.12 | 0.0077 | 0.0056 | 0.0019 |
| 0.14 | 0.0101 | 0.0074 | 0.0025 |
| 0.16 | 0.0127 | 0.0093 | 0.0032 |
| 0.18 | 0.0154 | 0.0114 | 0.0040 |
| 0.20 | 0.0181 | 0.0136 | 0.0049 |
| 0.22 | 0.0208 | 0.0157 | 0.0058 |
| 0.24 | 0.0233 | 0.0178 | 0.0068 |

Its rises and masses are found in the same way.

| Along | Rise (meV) | Mass (mₑ) |
| --- | --- | --- |
| (−0.03, 0.22, 0.97) | 0.90 | 6.8 |
| (−0.61, 0.76, −0.20) | 0.70 | 8.7 |
| (0.79, 0.60, −0.11) | 0.20 | flat |

### Effective masses

The mass that counts for conduction averages over every valley and band that the carriers occupy. With one time τ between collisions, σ = ne²τ/m, so the calculated σ/τ and n give the tensor 1/m without any knowledge of τ.

For holes at 300 K, BoltzTraP2 returned these densities and conductivities, with σ/τ in 10¹⁶ S/(m s):

| Fermi level into the band (eV) | Holes per cm³ | xx | xy | xz | yy | yz | zz |
| --- | --- | --- | --- | --- | --- | --- | --- |
| −0.300 | 1.47×10¹⁶ | 0.0003 | −0.0002 | 0.0002 | 0.0028 | −0.0006 | 0.0014 |
| −0.280 | 3.18×10¹⁶ | 0.0007 | −0.0004 | 0.0003 | 0.0061 | −0.0013 | 0.0031 |
| −0.260 | 6.89×10¹⁶ | 0.0016 | −0.0008 | 0.0007 | 0.0131 | −0.0027 | 0.0066 |
| −0.240 | 1.49×10¹⁷ | 0.0035 | −0.0017 | 0.0015 | 0.0284 | −0.0060 | 0.0144 |
| −0.220 | 3.24×10¹⁷ | 0.0075 | −0.0037 | 0.0033 | 0.0616 | −0.0129 | 0.0312 |
| −0.200 | 7.02×10¹⁷ | 0.0164 | −0.0080 | 0.0073 | 0.1336 | −0.0280 | 0.0675 |
| −0.180 | 1.52×10¹⁸ | 0.0355 | −0.0173 | 0.0157 | 0.2895 | −0.0606 | 0.1464 |
| −0.160 | 3.30×10¹⁸ | 0.0768 | −0.0375 | 0.0341 | 0.6271 | −0.1312 | 0.3170 |
| −0.140 | 7.14×10¹⁸ | 0.1662 | −0.0813 | 0.0737 | 1.3576 | −0.2840 | 0.6860 |
| −0.120 | 1.54×10¹⁹ | 0.3589 | −0.1758 | 0.1591 | 2.9341 | −0.6136 | 1.4818 |
| −0.100 | 3.33×10¹⁹ | 0.7719 | −0.3791 | 0.3422 | 6.3200 | −1.3202 | 3.1874 |
| −0.080 | 7.16×10¹⁹ | 1.6454 | −0.8129 | 0.7294 | 13.5151 | −2.8167 | 6.7963 |

Between those rows, the 1.0×10¹⁷ holes per cm³ of a net doping of 10¹⁷ have this σ/τ, in the same unit:

```
    0.002331    -0.001139     0.001034
   -0.001139     0.019036    -0.003985
    0.001034    -0.003985     0.009624
```

Dividing by ne²/mₑ = 0.2818, also in that unit, gives 1/m in 1/mₑ:

```
    0.00827    -0.00404     0.00367
   -0.00404     0.06755    -0.01414
    0.00367    -0.01414     0.03415
```

Its principal masses are 14 along [0 2 −1], over 30 along (0.10, 0.35, 0.93) and over 30 along [1 0 0]. The conductivity mass of grains side by side is their harmonic mean, 27.3 mₑ. The Fermi level lies 0.250 eV from the edge, inside the gap, where one parabolic band of free electrons would hold 1.56×10¹⁵ per cm³. The density-of-states mass is therefore (1.00×10¹⁷/1.56×10¹⁵)^(2/3) = 16.0 mₑ.

With four different tenths of the k-points left out of the fit, though never the two at the edges, the conductivity mass is 27.23, 27.34, 27.30 and 27.21. Its largest change, 0.065 mₑ, is taken as the error from the sampling.

For electrons at 300 K, BoltzTraP2 returned these densities and conductivities, with σ/τ in 10¹⁶ S/(m s):

| Fermi level into the band (eV) | Electrons per cm³ | xx | xy | xz | yy | yz | zz |
| --- | --- | --- | --- | --- | --- | --- | --- |
| −0.290 | 1.40×10¹⁶ | 0.0003 | −0.0002 | 0.0000 | 0.0004 | 0.0001 | 0.0007 |
| −0.270 | 3.03×10¹⁶ | 0.0006 | −0.0003 | 0.0000 | 0.0008 | 0.0002 | 0.0016 |
| −0.250 | 6.57×10¹⁶ | 0.0013 | −0.0007 | 0.0001 | 0.0017 | 0.0004 | 0.0034 |
| −0.230 | 1.42×10¹⁷ | 0.0028 | −0.0016 | 0.0002 | 0.0037 | 0.0008 | 0.0074 |
| −0.210 | 3.09×10¹⁷ | 0.0060 | −0.0034 | 0.0004 | 0.0081 | 0.0018 | 0.0161 |
| −0.190 | 6.69×10¹⁷ | 0.0130 | −0.0073 | 0.0009 | 0.0175 | 0.0039 | 0.0349 |
| −0.170 | 1.45×10¹⁸ | 0.0281 | −0.0159 | 0.0019 | 0.0379 | 0.0085 | 0.0757 |
| −0.150 | 3.14×10¹⁸ | 0.0608 | −0.0344 | 0.0041 | 0.0820 | 0.0183 | 0.1638 |
| −0.130 | 6.80×10¹⁸ | 0.1313 | −0.0743 | 0.0088 | 0.1772 | 0.0395 | 0.3540 |
| −0.110 | 1.47×10¹⁹ | 0.2827 | −0.1600 | 0.0191 | 0.3814 | 0.0848 | 0.7623 |
| −0.090 | 3.16×10¹⁹ | 0.6039 | −0.3417 | 0.0410 | 0.8144 | 0.1799 | 1.6294 |
| −0.070 | 6.75×10¹⁹ | 1.2692 | −0.7173 | 0.0875 | 1.7096 | 0.3725 | 3.4274 |

Between those rows, the 1.0×10¹⁷ electrons per cm³ of a net doping of 10¹⁷ have this σ/τ, in the same unit:

```
    0.001937    -0.001097     0.000130
   -0.001097     0.002615     0.000584
    0.000130     0.000584     0.005222
```

Dividing by ne²/mₑ = 0.2818, also in that unit, gives 1/m in 1/mₑ:

```
    0.00687    -0.00389     0.00046
   -0.00389     0.00928     0.00207
    0.00046     0.00207     0.01853
```

Its principal masses are over 30 along (−0.03, 0.22, 0.97), over 30 along (−0.61, 0.76, −0.20) and over 30 along (0.79, 0.60, −0.11). The conductivity mass of grains side by side is their harmonic mean, 86.5 mₑ, which says only that the band is flat and its carriers are localised. The Fermi level lies 0.239 eV from the edge, inside the gap, where one parabolic band of free electrons would hold 2.44×10¹⁵ per cm³. The density-of-states mass is therefore (1.00×10¹⁷/2.44×10¹⁵)^(2/3) = 11.9 mₑ.

With four different tenths of the k-points left out of the fit, though never the two at the edges, the conductivity mass is 86.65, 86.60, 86.62 and 86.58. Its largest change, 0.16 mₑ, is taken as the error from the sampling. BoltzTraP2's four fits and sums, for both carriers, took 24 s on 4 CPUs (AMD EPYC).

Hotter carriers reach further from the edge, where a band is no longer a parabola and other valleys begin:

| Carriers | T (K) | Lightest | Middle | Heaviest | Conductivity mass | Density-of-states mass |
| --- | --- | --- | --- | --- | --- | --- |
| holes | 300 | 13.7 | over 30 | over 30 | 27.3 | 16.0 |
| holes | 600 | 24.3 | over 30 | over 30 | over 30 | 13.1 |
| holes | 900 | over 30 | over 30 | over 30 | over 30 | 10.9 |
| electrons | 300 | over 30 | over 30 | over 30 | over 30 | 11.9 |
| electrons | 600 | over 30 | over 30 | over 30 | over 30 | 8.22 |
| electrons | 900 | over 30 | over 30 | over 30 | over 30 | 6.13 |

### The undoped crystal

A band holds carriers as N = 2(m kT/2πħ²)^(3/2) levels at its edge would, with m the density-of-states mass above. Heat then excites nᵢ = √(N_c N_v) exp(−E_g/2kT) of each kind. The gap is 0.850 eV, as these bands have it, and is kept at its value for atoms at rest.

| T (K) | N_c (per cm³) | N_v (per cm³) | E_g/2kT | nᵢ (per cm³) | Fermi level above the valence top (eV) |
| --- | --- | --- | --- | --- | --- |
| 300 | 1.03×10²¹ | 1.61×10²¹ | 16.43 | 9.38×10¹³ | 0.431 |
| 600 | 1.67×10²¹ | 3.35×10²¹ | 8.22 | 6.40×10¹⁷ | 0.443 |
| 900 | 1.98×10²¹ | 4.69×10²¹ | 5.48 | 1.27×10¹⁹ | 0.458 |

### Limits

A mass's error bar is its largest change when a tenth of the k-points is left out of the fit. That covers the sampling alone, and not the functional or the model. Spin–orbit coupling is left out of S2, though heavy elements make up much of a band edge in the run that relaxed the cell, so that side's mass is uncertain. Any open shell's filling is the one in which the run settled, and wasn't compared with others. No Boltzmann mobility is given. Moments that heat has disordered would scatter the carriers and change their bands, which this calculation leaves out. Whether the crystal can be doped is a question for its defects.

## Thermoelectric transport in MnAg2B12O21 (S2)

The bands are VASP's, in r²SCAN, with a Hubbard U where the polymorph has one.

The values are those of state S2, which stands for the polymorph. The bands, and any rates of scattering, are those of the calculation of the carriers.

### From the bands alone

The Seebeck coefficient S is the mean entropy that a carrier takes with it, over its charge. It depends on how the time between collisions changes with energy, and not on its size, so with few carriers, all of one kind, the bands nearly settle it. Rigid bands are filled to each doping. Two simple models show how much it hangs on the scattering: one time for all carriers, and a rate in proportion to the density of states, as sound waves give. σ/τ is the conductivity for each second of that one time. A mean S is tr(σS)/tr σ, in which each direction counts by its conductivity, so off-diagonal terms can put it outside the three entries shown. The second model's rate can turn the sign of S, which is that model's doing and no prediction. Where heat excites about as many carriers as the doping gives, electrons and holes cancel in S, which then hangs on the gap and on the ratio of their times.

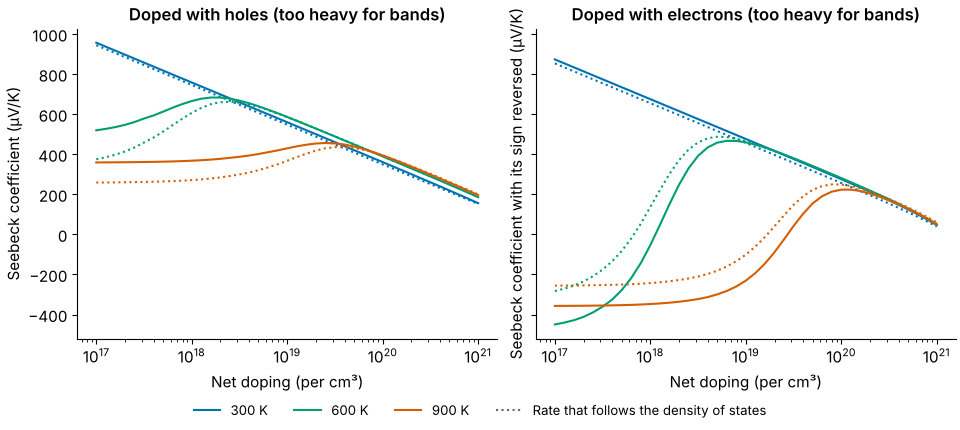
The Seebeck coefficient of MnAg2B12O21 (S2) from its bands alone, for grains side by side. Solid lines give every carrier the same time between collisions, and dotted ones a rate of scattering in proportion to the density of states. Where the carriers are too heavy for bands, the values are only formal.

With holes, which are too heavy for band transport, so that these are formal values, BoltzTraP2's sums give the following, with S in μV/K:

| T (K) | Net doping per cm³ | Fermi level into the band (eV) | S xx | S yy | S zz | Mean S | Mean S in the second model | σ/τ (S/(m s)) |
| --- | --- | --- | --- | --- | --- | --- | --- | --- |
| 300 | 10¹⁷ | −0.250 | +944 | +967 | +944 | +957 | +944 | 1.03×10¹⁴ |
| 300 | 3×10¹⁷ | −0.222 | +849 | +872 | +849 | +862 | +850 | 3.10×10¹⁴ |
| 300 | 10¹⁸ | −0.191 | +746 | +768 | +745 | +758 | +746 | 1.03×10¹⁵ |
| 300 | 3×10¹⁸ | −0.162 | +651 | +673 | +650 | +664 | +651 | 3.10×10¹⁵ |
| 300 | 10¹⁹ | −0.131 | +547 | +570 | +547 | +560 | +548 | 1.03×10¹⁶ |
| 300 | 3×10¹⁹ | −0.103 | +452 | +475 | +452 | +465 | +453 | 3.09×10¹⁶ |
| 300 | 10²⁰ | −0.071 | +348 | +371 | +348 | +361 | +349 | 1.02×10¹⁷ |
| 300 | 3×10²⁰ | −0.042 | +252 | +275 | +251 | +265 | +255 | 2.96×10¹⁷ |
| 300 | 10²¹ | −0.006 | +145 | +166 | +142 | +156 | +152 | 8.81×10¹⁷ |
| 600 | 10¹⁷ | −0.439 | +194 | +701 | +303 | +520 | +375 | 4.89×10¹⁴ |
| 600 | 3×10¹⁷ | −0.431 | +291 | +717 | +387 | +574 | +453 | 5.42×10¹⁴ |
| 600 | 10¹⁸ | −0.406 | +514 | +730 | +565 | +666 | +606 | 7.99×10¹⁴ |
| 600 | 3×10¹⁸ | −0.361 | +637 | +688 | +643 | +670 | +659 | 1.81×10¹⁵ |
| 600 | 10¹⁹ | −0.300 | +582 | +594 | +576 | +586 | +586 | 5.73×10¹⁵ |
| 600 | 3×10¹⁹ | −0.244 | +492 | +500 | +485 | +493 | +494 | 1.71×10¹⁶ |
| 600 | 10²⁰ | −0.181 | +388 | +396 | +381 | +389 | +390 | 5.64×10¹⁶ |
| 600 | 3×10²⁰ | −0.123 | +293 | +300 | +285 | +293 | +295 | 1.65×10¹⁷ |
| 600 | 10²¹ | −0.055 | +187 | +192 | +178 | +186 | +188 | 5.06×10¹⁷ |
| 900 | 10¹⁷ | −0.458 | +137 | +493 | +200 | +359 | +259 | 6.33×10¹⁵ |
| 900 | 3×10¹⁷ | −0.457 | +140 | +493 | +203 | +361 | +261 | 6.36×10¹⁵ |
| 900 | 10¹⁸ | −0.455 | +151 | +495 | +213 | +368 | +271 | 6.47×10¹⁵ |
| 900 | 3×10¹⁸ | −0.449 | +184 | +499 | +242 | +386 | +297 | 6.79×10¹⁵ |
| 900 | 10¹⁹ | −0.428 | +279 | +504 | +322 | +430 | +367 | 8.22×10¹⁵ |
| 900 | 3×10¹⁹ | −0.380 | +400 | +481 | +412 | +455 | +435 | 1.40×10¹⁶ |
| 900 | 10²⁰ | −0.296 | +392 | +401 | +384 | +394 | +394 | 3.96×10¹⁶ |
| 900 | 3×10²⁰ | −0.210 | +308 | +308 | +298 | +303 | +306 | 1.14×10¹⁷ |
| 900 | 10²¹ | −0.111 | +203 | +200 | +191 | +196 | +200 | 3.54×10¹⁷ |

With four different tenths of the k-points left out of the fit, the mean S at 300 K and 10¹⁹ holes per cm³ is +559.4, +559.6, +559.5 and +559.4.

With electrons, which are too heavy for band transport, so that these are formal values, BoltzTraP2's sums give the following, with S in μV/K:

| T (K) | Net doping per cm³ | Fermi level into the band (eV) | S xx | S yy | S zz | Mean S | Mean S in the second model | σ/τ (S/(m s)) |
| --- | --- | --- | --- | --- | --- | --- | --- | --- |
| 300 | 10¹⁷ | −0.239 | −874 | −872 | −877 | −873 | −853 | 3.26×10¹³ |
| 300 | 3×10¹⁷ | −0.210 | −779 | −777 | −782 | −779 | −759 | 9.77×10¹³ |
| 300 | 10¹⁸ | −0.179 | −675 | −673 | −678 | −675 | −655 | 3.26×10¹⁴ |
| 300 | 3×10¹⁸ | −0.151 | −581 | −578 | −584 | −580 | −560 | 9.76×10¹⁴ |
| 300 | 10¹⁹ | −0.120 | −477 | −475 | −480 | −476 | −456 | 3.24×10¹⁵ |
| 300 | 3×10¹⁹ | −0.091 | −382 | −379 | −385 | −381 | −361 | 9.64×10¹⁵ |
| 300 | 10²⁰ | −0.059 | −276 | −274 | −279 | −275 | −257 | 3.12×10¹⁶ |
| 300 | 3×10²⁰ | −0.028 | −176 | −173 | −178 | −175 | −159 | 8.52×10¹⁶ |
| 300 | 10²¹ | +0.012 | −47 | −44 | −48 | −46 | −39 | 1.97×10¹⁷ |
| 600 | 10¹⁷ | −0.403 | +88 | +676 | +206 | +450 | +283 | 4.49×10¹⁴ |
| 600 | 3×10¹⁷ | −0.395 | −16 | +642 | +106 | +368 | +184 | 4.19×10¹⁴ |
| 600 | 10¹⁸ | −0.370 | −297 | +461 | −193 | +54 | −137 | 3.87×10¹⁴ |
| 600 | 3×10¹⁸ | −0.325 | −503 | −76 | −466 | −379 | −452 | 5.73×10¹⁴ |
| 600 | 10¹⁹ | −0.264 | −474 | −410 | −470 | −459 | −466 | 1.61×10¹⁵ |
| 600 | 3×10¹⁹ | −0.207 | −387 | −378 | −387 | −385 | −383 | 4.73×10¹⁵ |
| 600 | 10²⁰ | −0.144 | −282 | −280 | −283 | −281 | −279 | 1.53×10¹⁶ |
| 600 | 3×10²⁰ | −0.083 | −181 | −179 | −182 | −180 | −179 | 4.23×10¹⁶ |
| 600 | 10²¹ | −0.003 | −50 | −48 | −50 | −49 | −54 | 1.00×10¹⁷ |
| 900 | 10¹⁷ | −0.391 | +134 | +493 | +198 | +357 | +256 | 6.30×10¹⁵ |
| 900 | 3×10¹⁷ | −0.390 | +131 | +492 | +195 | +355 | +253 | 6.27×10¹⁵ |
| 900 | 10¹⁸ | −0.388 | +119 | +490 | +184 | +348 | +243 | 6.18×10¹⁵ |
| 900 | 3×10¹⁸ | −0.382 | +85 | +483 | +152 | +325 | +213 | 5.93×10¹⁵ |
| 900 | 10¹⁹ | −0.361 | −27 | +447 | +42 | +231 | +101 | 5.34×10¹⁵ |
| 900 | 3×10¹⁹ | −0.313 | −213 | +267 | −167 | −26 | −135 | 5.42×10¹⁵ |
| 900 | 10²⁰ | −0.228 | −259 | −112 | −251 | −223 | −249 | 1.09×10¹⁶ |
| 900 | 3×10²⁰ | −0.138 | −179 | −158 | −178 | −174 | −182 | 2.83×10¹⁶ |
| 900 | 10²¹ | −0.019 | −50 | −47 | −50 | −49 | −60 | 6.69×10¹⁶ |

With four different tenths of the k-points left out of the fit, the mean S at 300 K and 10¹⁹ electrons per cm³ is −476.3, −476.3, −476.2 and −476.2.

### Limits

The error bar on a Seebeck coefficient from the bands alone is its largest change when a tenth of the k-points is left out of the fit. That covers the sampling alone, and not the functional or the model. Spin–orbit coupling is left out of S2, though heavy elements make up much of a band edge in the run that relaxed the cell, so that side's mass is uncertain. U − J is 1.6 eV on Mn d, as fixed by matching HSE06's moment in this compound. The moments were started parallel, which needn't be the lowest order, and the cell ended with 3.0 μB. That state is kept at every temperature. That parts the two spins' edges by 7 meV for holes and over 1.2 eV for electrons. Once heat disorders the moments both spins would count alike, which can double a band's effective density of states and add up to (k/e) ln 2 to the size of its Seebeck coefficient. Any open shell's filling is the one in which the run settled, and wasn't compared with others. No power factor is given. Moments that heat has disordered would scatter the carriers and change their bands, which this calculation leaves out. The holes are so heavy that they may hop, and the Seebeck coefficient of a band then doesn't apply. The electrons are so heavy that they may hop, and the Seebeck coefficient of a band then doesn't apply. The bands are taken as rigid, and as they are at 0 K. Whether the crystal can be doped so far, or survives these temperatures, isn't decided here.

## Molecular dynamics of MnAg2B12O21, polymorph S2

Classical molecular dynamics in a learned interatomic potential, by velocity Verlet with stochastic rescaling of the velocities and of the cell, which sample the constant-temperature, constant-pressure ensemble. It asks whether the structure survives heat, where it melts, and how its atoms move. The nuclei are classical, which overstates the heat capacity and the expansion of light or stiffly bound atoms near room temperature, and understates their motion. The potential has no explicit electrons or spins. The runs last tens of picoseconds in small boxes, so surviving them shows that nothing happens quickly, and says nothing of slow decomposition.

### The box

Relaxed again in the learned potential, the cell has 36 atoms, with a = 4.679, b = 9.295 and c = 9.425 Å, α = 119.4°, β = 90.0° and γ = 90.8°. Its volume is 9.915 Å³ per atom, 0.6% more than in r²SCAN+rVV10. This is the smallest cell with its shortest edges, and all directions below refer to it.

| Atom | Element | x | y | z |
| --- | --- | --- | --- | --- |
| 1 | B | 0.0051 | 0.6826 | 0.8667 |
| 2 | B | 0.8932 | 0.3067 | 0.1318 |
| 3 | B | 0.0428 | 0.1821 | 0.3145 |
| 4 | B | 0.1351 | 0.1145 | 0.7725 |
| 5 | B | 0.9857 | 0.8571 | 0.1799 |
| 6 | B | 0.9658 | 0.8220 | 0.6876 |
| 7 | B | 0.2656 | 0.3948 | 0.9929 |
| 8 | B | 0.3360 | 0.0178 | 0.3956 |
| 9 | B | 0.7454 | 0.9896 | 0.5831 |
| 10 | B | 0.6725 | 0.6162 | 0.0300 |
| 11 | B | 0.2914 | 0.5940 | 0.6193 |
| 12 | B | 0.6897 | 0.4019 | 0.4028 |
| 13 | O | 0.8055 | 0.5740 | 0.8870 |
| 14 | O | 0.1478 | 0.6937 | 0.5756 |
| 15 | O | 0.8746 | 0.3092 | 0.4352 |
| 16 | O | 0.0390 | 0.4163 | 0.0898 |
| 17 | O | 0.1770 | 0.8783 | 0.3089 |
| 18 | O | 0.9544 | 0.1124 | 0.6580 |
| 19 | O | 0.7545 | 0.7518 | 0.1698 |
| 20 | O | 0.2206 | 0.5860 | 0.7540 |
| 21 | O | 0.6957 | 0.4026 | 0.2600 |
| 22 | O | 0.3135 | 0.2488 | 0.8526 |
| 23 | O | 0.2905 | 0.1560 | 0.3860 |
| 24 | O | 0.7478 | 0.8542 | 0.5992 |
| 25 | O | 0.1330 | 0.8105 | 0.0240 |
| 26 | O | 0.1496 | 0.9799 | 0.7968 |
| 27 | O | 0.1199 | 0.2148 | 0.1774 |
| 28 | O | 0.8483 | 0.7938 | 0.8169 |
| 29 | O | 0.8688 | 0.0233 | 0.2113 |
| 30 | O | 0.7578 | 0.1572 | 0.9978 |
| 31 | O | 0.4472 | 0.5262 | 0.0410 |
| 32 | O | 0.5100 | 0.5001 | 0.5255 |
| 33 | O | 0.5371 | 0.0263 | 0.5063 |
| 34 | Mn | 0.9776 | 0.0069 | 0.0082 |
| 35 | Ag | 0.3912 | 0.6614 | 0.3412 |
| 36 | Ag | 0.6031 | 0.3391 | 0.6747 |

It was repeated 3×2×2 times, which gives 432 atoms and a box 14.0 Å wide at its narrowest. The time step was 2 fs, set by the lightest atom.

### Heating until it flows

Three independent runs began at 100 K and were heated at 20 K/ps at zero pressure, with the cell free to change size and shape. The first run's table has every element. Each row is a mean over 2 ps. An element's order is the projection of its 20 strongest Bragg amplitudes on those of the crystal at rest, Re Σ F(hkl) F₀(hkl)* / Σ |F₀(hkl)|². Vibration lowers it gently, and melting takes it to 0. Its move is the mean squared shift, in Å², of its atoms' mean positions since two rows before. The order counts as lost from where its mean over the atoms stays under 0.25, which sliding layers or turning groups can bring about too. The box flows from where every element's move stays over 1.5 Å².

| T (K) | Enthalpy (meV/atom) | V (Å³/atom) | B order | O order | Mn order | Ag order | Mean order | B move | O move | Mn move | Ag move |
| --- | --- | --- | --- | --- | --- | --- | --- | --- | --- | --- | --- |
| 120 | 0.0 | 9.972 | 1.00 | 0.99 | 1.00 | 0.99 | 1.00 | 0.00 | 0.00 | 0.00 | 0.00 |
| 160 | 8.8 | 9.956 | 1.00 | 0.99 | 1.00 | 0.98 | 0.99 | 0.00 | 0.00 | 0.00 | 0.00 |
| 200 | 20.5 | 9.966 | 0.99 | 0.98 | 1.00 | 0.98 | 0.98 | 0.00 | 0.00 | 0.00 | 0.00 |
| 240 | 29.8 | 10.035 | 0.99 | 0.97 | 0.99 | 0.96 | 0.98 | 0.02 | 0.02 | 0.00 | 0.01 |
| 280 | 38.0 | 10.075 | 0.99 | 0.96 | 0.99 | 0.94 | 0.97 | 0.04 | 0.04 | 0.01 | 0.03 |
| 320 | 46.7 | 10.111 | 0.98 | 0.95 | 0.99 | 0.93 | 0.96 | 0.03 | 0.04 | 0.01 | 0.03 |
| 360 | 58.2 | 10.098 | 0.98 | 0.93 | 0.99 | 0.92 | 0.95 | 0.01 | 0.01 | 0.00 | 0.01 |
| 400 | 68.2 | 10.130 | 0.97 | 0.92 | 0.99 | 0.91 | 0.94 | 0.00 | 0.00 | 0.00 | 0.00 |
| 440 | 78.8 | 10.126 | 0.97 | 0.92 | 0.99 | 0.91 | 0.94 | 0.00 | 0.00 | 0.00 | 0.00 |
| 480 | 88.5 | 10.145 | 0.97 | 0.91 | 0.99 | 0.90 | 0.93 | 0.00 | 0.00 | 0.00 | 0.00 |
| 520 | 96.9 | 10.117 | 0.96 | 0.91 | 0.99 | 0.90 | 0.93 | 0.00 | 0.00 | 0.00 | 0.00 |
| 560 | 111.2 | 10.107 | 0.96 | 0.90 | 0.98 | 0.89 | 0.92 | 0.00 | 0.00 | 0.00 | 0.00 |
| 600 | 124.0 | 10.191 | 0.95 | 0.88 | 0.98 | 0.87 | 0.91 | 0.00 | 0.00 | 0.00 | 0.01 |
| 640 | 132.6 | 10.183 | 0.96 | 0.89 | 0.98 | 0.89 | 0.92 | 0.00 | 0.00 | 0.00 | 0.00 |
| 680 | 141.9 | 10.194 | 0.95 | 0.88 | 0.98 | 0.89 | 0.91 | 0.00 | 0.00 | 0.00 | 0.01 |
| 720 | 154.8 | 10.205 | 0.94 | 0.86 | 0.98 | 0.85 | 0.89 | 0.00 | 0.00 | 0.00 | 0.01 |
| 760 | 165.8 | 10.159 | 0.94 | 0.86 | 0.98 | 0.87 | 0.89 | 0.00 | 0.00 | 0.00 | 0.02 |
| 800 | 178.2 | 10.330 | 0.90 | 0.78 | 0.96 | 0.82 | 0.83 | 0.01 | 0.02 | 0.03 | 0.02 |
| 840 | 188.5 | 10.338 | 0.85 | 0.69 | 0.95 | 0.78 | 0.76 | 0.03 | 0.07 | 0.04 | 0.11 |
| 880 | 205.6 | 10.352 | 0.80 | 0.58 | 0.96 | 0.68 | 0.67 | 0.03 | 0.06 | 0.02 | 0.11 |
| 920 | 220.5 | 10.342 | 0.76 | 0.52 | 0.96 | 0.64 | 0.62 | 0.03 | 0.06 | 0.02 | 0.12 |
| 960 | 227.9 | 10.412 | 0.84 | 0.66 | 0.93 | 0.73 | 0.73 | 0.03 | 0.06 | 0.05 | 0.11 |
| 1000 | 252.3 | 10.464 | 0.79 | 0.59 | 0.89 | 0.74 | 0.68 | 0.06 | 0.10 | 0.11 | 0.19 |
| 1040 | 250.8 | 10.400 | 0.76 | 0.56 | 0.86 | 0.73 | 0.64 | 0.05 | 0.13 | 0.13 | 0.14 |
| 1080 | 269.5 | 10.576 | 0.74 | 0.54 | 0.83 | 0.68 | 0.63 | 0.06 | 0.09 | 0.34 | 0.11 |
| 1120 | 283.7 | 10.526 | 0.77 | 0.56 | 0.82 | 0.68 | 0.65 | 0.05 | 0.11 | 0.35 | 0.09 |
| 1160 | 292.5 | 10.550 | 0.76 | 0.55 | 0.81 | 0.70 | 0.64 | 0.10 | 0.17 | 0.37 | 0.20 |
| 1200 | 301.5 | 10.548 | 0.74 | 0.54 | 0.78 | 0.63 | 0.62 | 0.07 | 0.13 | 0.32 | 0.32 |
| 1240 | 305.3 | 10.520 | 0.74 | 0.54 | 0.73 | 0.63 | 0.62 | 0.05 | 0.12 | 0.49 | 0.15 |
| 1280 | 314.1 | 10.561 | 0.75 | 0.54 | 0.69 | 0.69 | 0.62 | 0.06 | 0.07 | 0.33 | 0.25 |
| 1320 | 334.1 | 10.553 | 0.73 | 0.52 | 0.69 | 0.67 | 0.60 | 0.03 | 0.06 | 0.10 | 0.10 |
| 1360 | 344.5 | 10.603 | 0.71 | 0.51 | 0.66 | 0.64 | 0.59 | 0.05 | 0.08 | 0.21 | 0.12 |
| 1400 | 352.4 | 10.562 | 0.67 | 0.49 | 0.66 | 0.62 | 0.56 | 0.08 | 0.08 | 0.31 | 0.14 |
| 1440 | 357.2 | 10.545 | 0.66 | 0.48 | 0.65 | 0.58 | 0.55 | 0.06 | 0.08 | 0.25 | 0.17 |
| 1480 | 379.7 | 10.624 | 0.71 | 0.52 | 0.66 | 0.65 | 0.59 | 0.08 | 0.08 | 0.53 | 0.14 |
| 1520 | 384.7 | 10.562 | 0.71 | 0.50 | 0.73 | 0.61 | 0.58 | 0.09 | 0.16 | 0.65 | 0.16 |
| 1560 | 399.4 | 10.596 | 0.69 | 0.48 | 0.69 | 0.64 | 0.57 | 0.08 | 0.21 | 1.00 | 0.17 |
| 1600 | 409.1 | 10.687 | 0.70 | 0.50 | 0.70 | 0.61 | 0.58 | 0.09 | 0.26 | 0.42 | 0.12 |
| 1640 | 424.3 | 10.677 | 0.71 | 0.51 | 0.69 | 0.59 | 0.59 | 0.05 | 0.18 | 0.30 | 0.16 |
| 1680 | 432.0 | 10.578 | 0.69 | 0.48 | 0.68 | 0.60 | 0.56 | 0.06 | 0.14 | 0.25 | 0.25 |
| 1720 | 434.9 | 10.650 | 0.69 | 0.50 | 0.72 | 0.64 | 0.58 | 0.07 | 0.21 | 0.24 | 0.08 |
| 1760 | 446.1 | 10.661 | 0.69 | 0.50 | 0.68 | 0.64 | 0.58 | 0.07 | 0.17 | 0.26 | 0.26 |
| 1800 | 472.4 | 10.736 | 0.70 | 0.50 | 0.61 | 0.64 | 0.58 | 0.08 | 0.16 | 0.52 | 0.10 |
| 1840 | 502.2 | 10.831 | 0.59 | 0.43 | 0.57 | 0.57 | 0.50 | 0.14 | 0.25 | 0.90 | 0.23 |
| 1880 | 512.1 | 10.897 | 0.55 | 0.38 | 0.45 | 0.52 | 0.45 | 0.21 | 0.46 | 1.10 | 0.36 |
| 1920 | 528.7 | 11.091 | 0.47 | 0.29 | 0.37 | 0.39 | 0.36 | 0.28 | 0.59 | 1.10 | 1.61 |
| 1960 | 555.2 | 11.772 | 0.29 | 0.14 | 0.23 | 0.28 | 0.20 | 0.76 | 1.21 | 1.60 | 4.93 |
| 2000 | 578.1 | 12.483 | 0.10 | 0.01 | 0.14 | 0.16 | 0.05 | 1.42 | 2.22 | 4.73 | 7.01 |
| 2040 | 601.7 | 12.945 | 0.07 | 0.01 | 0.18 | 0.09 | 0.04 | 1.12 | 1.79 | 1.71 | 8.25 |
| 2080 | 609.1 | 13.326 | 0.07 | 0.03 | 0.09 | 0.11 | 0.05 | 1.65 | 2.36 | 2.99 | 14.89 |
| 2120 | 639.4 | 14.087 | 0.08 | 0.01 | 0.09 | 0.06 | 0.04 | 2.02 | 3.02 | 5.31 | 17.52 |
| 2160 | 659.5 | 14.010 | 0.05 | 0.02 | 0.05 | 0.11 | 0.04 | 2.60 | 3.64 | 11.05 | 19.39 |
| 2200 | 654.8 | 13.932 | 0.03 | 0.00 | 0.04 | -0.01 | 0.01 | 3.78 | 5.36 | 10.64 | 23.69 |
| 2240 | 682.5 | 14.570 | 0.01 | 0.01 | 0.05 | 0.00 | 0.01 | 2.87 | 5.03 | 9.57 | 25.01 |

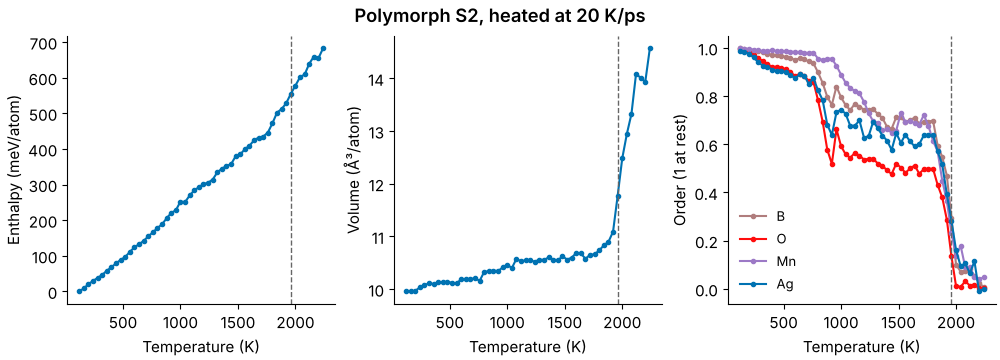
The enthalpy (from the first point), volume and each element's order as polymorph S2 is heated at 20 K/ps in the learned potential. The dashed line, at 1960 K, is where the order's mean over the atoms falls under 0.25 for good.

Heated at 20 K/ps, the crystal lost its order at about 1960 K, and all its atoms flowed from about 2080 K. A perfect crystal with no surface superheats at this rate, so it would melt below where it flowed.

Another run, with the order's mean over the atoms, and the least move among the elements:

| T (K) | Enthalpy (meV/atom) | V (Å³/atom) | Mean order | Move |
| --- | --- | --- | --- | --- |
| 120 | 0.0 | 9.951 | 0.99 | 0.00 |
| 160 | 9.4 | 9.966 | 0.99 | 0.00 |
| 200 | 20.3 | 9.953 | 0.99 | 0.00 |
| 240 | 29.8 | 10.003 | 0.98 | 0.00 |
| 280 | 38.1 | 10.057 | 0.97 | 0.01 |
| 320 | 44.9 | 10.125 | 0.95 | 0.01 |
| 360 | 56.0 | 10.109 | 0.94 | 0.00 |
| 400 | 66.5 | 10.163 | 0.94 | 0.00 |
| 440 | 79.1 | 10.107 | 0.93 | 0.00 |
| 480 | 89.7 | 10.126 | 0.92 | 0.00 |
| 520 | 96.6 | 10.182 | 0.91 | 0.00 |
| 560 | 108.1 | 10.115 | 0.91 | 0.00 |
| 600 | 121.1 | 10.153 | 0.90 | 0.00 |
| 640 | 128.7 | 10.183 | 0.90 | 0.00 |
| 680 | 145.6 | 10.242 | 0.88 | 0.00 |
| 720 | 153.1 | 10.175 | 0.90 | 0.00 |
| 760 | 160.0 | 10.168 | 0.88 | 0.00 |
| 800 | 182.0 | 10.291 | 0.74 | 0.00 |
| 840 | 191.3 | 10.298 | 0.77 | 0.01 |
| 880 | 204.9 | 10.281 | 0.80 | 0.02 |
| 920 | 208.3 | 10.310 | 0.61 | 0.05 |
| 960 | 234.4 | 10.413 | 0.63 | 0.06 |
| 1000 | 245.5 | 10.478 | 0.69 | 0.07 |
| 1040 | 247.2 | 10.397 | 0.70 | 0.04 |
| 1080 | 258.4 | 10.462 | 0.66 | 0.05 |
| 1120 | 271.1 | 10.441 | 0.65 | 0.04 |
| 1160 | 284.3 | 10.546 | 0.62 | 0.04 |
| 1200 | 298.3 | 10.515 | 0.65 | 0.05 |
| 1240 | 305.4 | 10.562 | 0.62 | 0.06 |
| 1280 | 316.9 | 10.508 | 0.62 | 0.08 |
| 1320 | 328.6 | 10.598 | 0.61 | 0.06 |
| 1360 | 341.8 | 10.586 | 0.63 | 0.05 |
| 1400 | 354.1 | 10.648 | 0.61 | 0.06 |
| 1440 | 367.0 | 10.598 | 0.60 | 0.05 |
| 1480 | 378.7 | 10.607 | 0.60 | 0.07 |
| 1520 | 389.2 | 10.626 | 0.59 | 0.06 |
| 1560 | 395.2 | 10.516 | 0.56 | 0.06 |
| 1600 | 395.3 | 10.641 | 0.57 | 0.06 |
| 1640 | 428.0 | 10.653 | 0.55 | 0.12 |
| 1680 | 437.0 | 10.779 | 0.51 | 0.20 |
| 1720 | 451.5 | 10.806 | 0.49 | 0.20 |
| 1760 | 453.5 | 10.921 | 0.43 | 0.18 |
| 1800 | 483.4 | 11.074 | 0.38 | 0.26 |
| 1840 | 501.6 | 11.245 | 0.33 | 0.41 |
| 1880 | 498.1 | 11.512 | 0.25 | 0.55 |
| 1920 | 540.9 | 11.730 | 0.19 | 0.63 |
| 1960 | 564.2 | 12.387 | 0.06 | 1.34 |
| 2000 | 584.8 | 12.596 | 0.04 | 0.98 |
| 2040 | 575.8 | 12.962 | 0.02 | 1.10 |
| 2080 | 598.2 | 13.281 | 0.01 | 1.44 |
| 2120 | 616.7 | 13.454 | 0.02 | 1.96 |
| 2160 | 630.3 | 13.535 | 0.01 | 2.71 |
| 2200 | 658.2 | 13.600 | 0.02 | 2.58 |
| 2240 | 666.5 | 13.942 | 0.01 | 3.10 |
| 2280 | 677.7 | 14.457 | 0.01 | 3.08 |

Another run, with the order's mean over the atoms, and the least move among the elements:

| T (K) | Enthalpy (meV/atom) | V (Å³/atom) | Mean order | Move |
| --- | --- | --- | --- | --- |
| 120 | 0.0 | 9.984 | 1.00 | 0.00 |
| 160 | 9.1 | 9.968 | 0.99 | 0.00 |
| 200 | 20.1 | 9.995 | 0.99 | 0.00 |
| 240 | 30.1 | 10.032 | 0.99 | 0.00 |
| 280 | 39.9 | 10.037 | 0.97 | 0.00 |
| 320 | 48.3 | 10.136 | 0.95 | 0.01 |
| 360 | 55.0 | 10.131 | 0.95 | 0.01 |
| 400 | 69.1 | 10.112 | 0.94 | 0.00 |
| 440 | 78.2 | 10.157 | 0.93 | 0.00 |
| 480 | 87.8 | 10.162 | 0.93 | 0.00 |
| 520 | 98.7 | 10.143 | 0.92 | 0.00 |
| 560 | 107.9 | 10.150 | 0.91 | 0.00 |
| 600 | 125.2 | 10.175 | 0.91 | 0.00 |
| 640 | 129.8 | 10.199 | 0.90 | 0.00 |
| 680 | 142.6 | 10.182 | 0.90 | 0.00 |
| 720 | 157.8 | 10.192 | 0.88 | 0.00 |
| 760 | 171.3 | 10.242 | 0.86 | 0.00 |
| 800 | 179.0 | 10.186 | 0.88 | 0.00 |
| 840 | 189.2 | 10.272 | 0.86 | 0.00 |
| 880 | 195.6 | 10.218 | 0.87 | 0.00 |
| 920 | 208.1 | 10.222 | 0.85 | 0.00 |
| 960 | 227.8 | 10.401 | 0.78 | 0.02 |
| 1000 | 238.7 | 10.355 | 0.76 | 0.03 |
| 1040 | 249.4 | 10.338 | 0.62 | 0.05 |
| 1080 | 262.2 | 10.482 | 0.67 | 0.07 |
| 1120 | 275.5 | 10.552 | 0.64 | 0.06 |
| 1160 | 282.3 | 10.547 | 0.64 | 0.02 |
| 1200 | 294.3 | 10.541 | 0.65 | 0.04 |
| 1240 | 312.9 | 10.577 | 0.65 | 0.02 |
| 1280 | 316.7 | 10.608 | 0.63 | 0.03 |
| 1320 | 330.1 | 10.535 | 0.65 | 0.04 |
| 1360 | 334.6 | 10.559 | 0.61 | 0.06 |
| 1400 | 353.4 | 10.553 | 0.60 | 0.04 |
| 1440 | 360.7 | 10.563 | 0.61 | 0.04 |
| 1480 | 373.7 | 10.605 | 0.58 | 0.06 |
| 1520 | 379.3 | 10.683 | 0.59 | 0.05 |
| 1560 | 399.6 | 10.642 | 0.58 | 0.04 |
| 1600 | 416.2 | 10.687 | 0.58 | 0.05 |
| 1640 | 436.0 | 10.694 | 0.58 | 0.08 |
| 1680 | 441.4 | 10.677 | 0.53 | 0.09 |
| 1720 | 443.6 | 10.616 | 0.51 | 0.10 |
| 1760 | 455.0 | 10.666 | 0.55 | 0.16 |
| 1800 | 476.8 | 10.811 | 0.50 | 0.19 |
| 1840 | 486.1 | 10.896 | 0.44 | 0.21 |
| 1880 | 505.9 | 11.012 | 0.40 | 0.28 |
| 1920 | 521.0 | 11.341 | 0.28 | 0.51 |
| 1960 | 564.4 | 11.616 | 0.21 | 0.51 |
| 2000 | 548.7 | 11.854 | 0.09 | 1.28 |
| 2040 | 587.8 | 12.527 | 0.03 | 1.82 |
| 2080 | 611.4 | 13.298 | 0.01 | 2.01 |
| 2120 | 618.4 | 13.577 | 0.02 | 2.99 |
| 2160 | 654.3 | 13.867 | 0.01 | 2.42 |
| 2200 | 676.7 | 14.326 | 0.00 | 2.85 |

Read in the same way, the runs give:

| Run | Order lost (K) | Flows (K) |
| --- | --- | --- |
| 1 | 1960 | 2080 |
| 2 | 1920 | 2120 |
| 3 | 1960 | 2040 |

Over 3 independent heating runs the order was lost at 1947 ± 20 K. That error is the runs' scatter, and leaves out the potential's own. It is the standard error of the mean, or half the step between rows if that is larger.

### The crystal beside its own melt

A second copy of the box was melted, and cooled to 1400 K. That melt and the crystal were each followed there for 8 ps at zero pressure. The enthalpy is from the crystal at rest. Errors are from five blocks, and are doubled, since blocks so short are correlated.

|  | Enthalpy (meV/atom) | V (Å³/atom) |
| --- | --- | --- |
| Crystal | 390.5 ± 6.0 | 10.609 ± 0.021 |
| Melt | 440.5 ± 8.5 | 13.024 ± 0.128 |

So the heat of melting at that temperature is 440.5 − 390.5 = 50 ± 10 meV per atom, and the volume changes by 13.024/10.609 − 1 = 23%. A melt that is thick at that temperature may not have had time to settle, which those errors leave out.

A surface takes away the barrier to melting, so such a melt was stacked on a slab of the crystal 33.9 Å thick, cut across the b axis where that leaves the least dipole. That gave 1296 atoms, 56.2 Å long, with two interfaces of 269 Å². Copies settled for 4 ps at each temperature and then ran for 40 ps at zero pressure. Melting takes up heat and freezing gives it out, so the enthalpy shows which side grows. The table has it in meV per atom, from the mean of each run's first three values.

| Time (ps) | 1120 K | 1260 K | 1400 K | 1540 K | 1680 K | 1820 K |
| --- | --- | --- | --- | --- | --- | --- |
| 1 | 1.1 | -2.1 | 1.5 | 5.4 | -2.6 | -7.8 |
| 3 | 1.5 | 0.5 | -0.3 | 0.8 | 2.5 | 5.1 |
| 5 | -2.6 | 1.6 | -1.1 | -6.1 | 0.1 | 2.7 |
| 7 | -6.4 | 0.1 | -5.8 | -13.7 | -3.2 | 5.2 |
| 9 | -6.0 | -6.6 | -6.8 | -7.9 | -6.7 | 11.9 |
| 11 | -10.6 | -13.0 | -7.9 | -8.3 | -6.9 | 7.1 |
| 13 | -9.1 | -11.9 | -7.2 | -7.9 | 3.5 | 14.9 |
| 15 | -7.2 | -8.4 | -5.0 | -3.9 | -1.0 | 6.9 |
| 17 | -7.7 | -8.5 | -6.0 | -1.0 | 2.6 | 25.8 |
| 19 | -13.6 | -10.9 | -2.0 | -6.6 | 5.7 | 20.8 |
| 21 | -9.6 | -12.8 | -5.8 | -7.8 | 14.0 | 18.3 |
| 23 | -10.9 | -17.4 | -2.8 | -3.1 | 19.7 | 12.5 |
| 25 | -12.5 | -16.5 | 1.9 | -1.5 | 18.4 | 18.0 |
| 27 | -14.8 | -10.2 | 1.2 | 3.3 | 16.1 | 21.0 |
| 29 | -8.2 | -9.2 | -7.7 | -2.1 | 19.7 | 24.3 |
| 31 | -12.1 | -12.9 | -1.7 | -1.6 | 12.9 | 22.4 |
| 33 | -5.4 | -15.0 | 3.8 | 6.8 | 19.0 | 19.9 |
| 35 | -9.4 | -9.2 | -2.7 | 6.8 | 14.2 | 21.0 |
| 37 | -11.4 | -14.1 | 2.3 | 7.7 | 19.3 | 26.2 |
| 39 | -11.5 | -11.0 | 7.1 | 8.2 | 26.3 | 23.7 |

The mean of the last three values, over the heat of melting of 50 meV per atom, is the run's rise, which is about the share of the box that melted between those times. It misses what melted sooner, so it can be small in a hot run whose slab has gone. Its error is from the scatter between successive values, taken 1.6 times since they are correlated. The table also gives the share of each element's atoms in the slab that ended within 1.5 Å of where they began, and the share of the melt's atoms within 0.7 Å of the crystal's lattice, carried on beyond its faces, at the start and at the end. A run melts if its rise is over 6% and over twice its error. If instead no element kept 30% of its places, its slab counts as gone, by melting while it settled, provided that a colder run melted. Otherwise it has only left its places, as sliding would do too. It grows if half the melt ends on the lattice, or if the enthalpy fell by 6% and the share on the lattice rose by 10 points, since a cold melt also gives out heat by relaxing.

| T (K) | Rise (%) | B kept (%) | O kept (%) | Mn kept (%) | Ag kept (%) | Melt on the lattice (%) | Verdict |
| --- | --- | --- | --- | --- | --- | --- | --- |
| 1120 | -22 ± 6 | 94 | 88 | 79 | 71 | 7 to 6 | steady |
| 1260 | -23 ± 7 | 89 | 84 | 67 | 56 | 8 to 6 | steady |
| 1400 | 5 ± 8 | 75 | 66 | 50 | 33 | 9 to 8 | steady |
| 1540 | 15 ± 8 | 40 | 32 | 21 | 8 | 7 to 8 | steady |
| 1680 | 40 ± 9 | 22 | 20 | 0 | 4 | 7 to 7 | melts |
| 1820 | 47 ± 12 | 5 | 4 | 0 | 0 | 6 to 4 | melts |

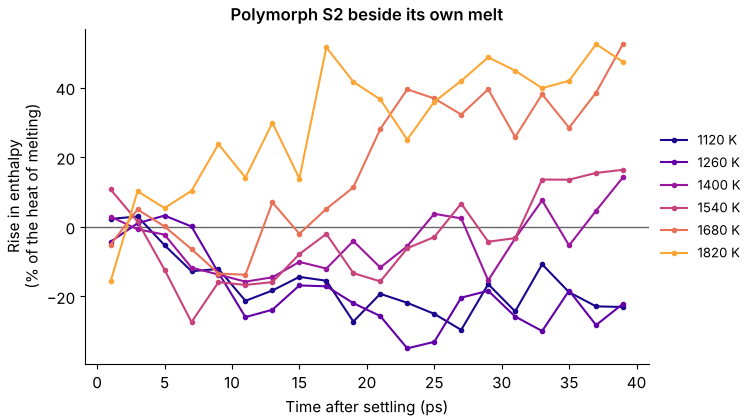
The enthalpy of a box of polymorph S2 and its melt against time, at 6 temperatures, from each run's start and as a share of the heat of melting. A rising line is melting, and a falling one is growth or a relaxing melt. A level line is a slab that neither melts nor grows, or one that has already gone.

Beside its own melt it melted from 1680 K, and at 1540 K did not clearly melt in 40 ps. It was never seen to grow, so the melting point may be well below 1680 K, and below runs in which the slab stood. A complex crystal grows far more slowly than it melts, and a slab this thin can melt a little below the bulk. This is melting to a liquid of the same composition, and a real sample may first split into other compounds, which takes longer than any of these runs.

### Runs at fixed temperatures

Independent runs began from the crystal at rest. Each settled for 10 ps and was measured for 20 ps at zero pressure, and then ran for 20 ps in its mean cell with a weak thermostat, so that the vibrations are undisturbed. The temperatures were chosen from the runs above. The enthalpy is measured from the crystal at rest, and errors are from five blocks.

| T set (K) | T found (K) | Enthalpy (meV/atom) | V (Å³/atom) | a (Å) | b (Å) | c (Å) | α (°) | β (°) | γ (°) |
| --- | --- | --- | --- | --- | --- | --- | --- | --- | --- |
| 300 | 302 | 73.2 ± 0.4 | 10.107 ± 0.002 | 4.726 ± 0.006 | 9.429 ± 0.007 | 9.426 ± 0.003 | 119.97 ± 0.06 | 89.99 ± 0.05 | 90.01 ± 0.04 |
| 575 | 576 | 146.4 ± 0.8 | 10.162 ± 0.009 | 4.694 ± 0.005 | 9.493 ± 0.008 | 9.478 ± 0.010 | 119.98 ± 0.08 | 89.98 ± 0.07 | 90.10 ± 0.08 |
| 850 | 855 | 227.5 ± 2.1 | 10.311 ± 0.021 | 4.671 ± 0.008 | 9.585 ± 0.020 | 9.571 ± 0.014 | 119.95 ± 0.11 | 89.80 ± 0.06 | 90.15 ± 0.09 |
| 1150 | 1162 | 314.9 ± 1.4 | 10.529 ± 0.013 | 4.656 ± 0.011 | 9.699 ± 0.017 | 9.678 ± 0.012 | 119.83 ± 0.17 | 89.87 ± 0.16 | 90.02 ± 0.10 |
| 1425 | 1421 | 388.6 ± 1.4 | 10.585 ± 0.013 | 4.642 ± 0.009 | 9.720 ± 0.025 | 9.730 ± 0.024 | 119.74 ± 0.13 | 89.64 ± 0.19 | 90.29 ± 0.19 |

A run that is still changing shows a drift. These are successive tenths of each measured stretch, as the enthalpy in meV per atom and V in Å³ per atom.

| Tenth | 300 K | 575 K | 850 K | 1150 K | 1425 K |
| --- | --- | --- | --- | --- | --- |
| 1 | 74.7, 10.126 | 141.6, 10.133 | 226.8, 10.372 | 321.3, 10.498 | 392.7, 10.591 |
| 2 | 74.0, 10.101 | 147.0, 10.168 | 229.3, 10.409 | 309.7, 10.546 | 387.4, 10.587 |
| 3 | 73.1, 10.095 | 150.1, 10.130 | 238.5, 10.296 | 314.7, 10.514 | 387.2, 10.562 |
| 4 | 73.7, 10.112 | 141.1, 10.135 | 232.0, 10.299 | 311.4, 10.454 | 388.4, 10.525 |
| 5 | 72.4, 10.111 | 144.3, 10.164 | 227.9, 10.290 | 317.1, 10.513 | 393.1, 10.612 |
| 6 | 72.4, 10.092 | 150.2, 10.186 | 224.9, 10.326 | 323.6, 10.570 | 385.0, 10.598 |
| 7 | 73.3, 10.108 | 147.9, 10.174 | 226.0, 10.306 | 313.0, 10.548 | 388.2, 10.576 |
| 8 | 72.4, 10.106 | 144.6, 10.184 | 221.8, 10.236 | 311.8, 10.571 | 379.3, 10.566 |
| 9 | 72.5, 10.124 | 149.2, 10.167 | 223.3, 10.241 | 314.3, 10.540 | 387.2, 10.627 |
| 10 | 72.9, 10.091 | 148.4, 10.178 | 224.3, 10.339 | 312.4, 10.537 | 397.4, 10.606 |

Straight lines were put through the runs at 300, 575 and 850 K. They take the two coldest runs, and further ones for as long as the framework stands, no element diffuses and the relaxed frame stays within 3 meV per atom of the coldest's (below). A line's slope is Σ (T − T̄) y / Σ (T − T̄)², where T is the temperature found and Σ (T − T̄)² = 152909 K². With y = ln V, the volume's expansion is 5.553/152909 = 36 ± 9 × 10⁻⁶/K. The same for a, b and c gives -21 ± 4, 30 ± 4 and 28 ± 4 × 10⁻⁶/K. With y the enthalpy in meV, the heat capacity is 42682/152909 = 0.2791 meV/K per atom, or 3.24 ± 0.08 k. The errors are from the blocks' errors, or from the points' scatter about the line where that is larger. These are means over that range with classical nuclei, and a classical harmonic crystal has exactly 3 k.

### Whether it survives

The last frame of each run was relaxed at 0 K, cell and all. A crystal that only vibrated returns to its starting energy, one that gathered defects ends above it, and an end below it is a lower structure or distortion that this box can hold. The framework counts as standing if the order's mean over the atoms is over 0.2 and some element's is over 0.3.

| T (K) | B order | O order | Mn order | Ag order | Mean order | Relaxed energy (meV/atom) | Relaxed V (Å³/atom) | Atoms off their sites |
| --- | --- | --- | --- | --- | --- | --- | --- | --- |
| 300 | 0.98 | 0.94 | 0.99 | 0.92 | 0.96 | -6.1 | 10.040 | 3 B |
| 575 | 0.95 | 0.89 | 0.98 | 0.88 | 0.91 | -4.6 | 10.034 | 2 B, 3 O |
| 850 | 0.90 | 0.78 | 0.97 | 0.83 | 0.83 | -4.2 | 10.043 | 0 |
| 1150 | 0.76 | 0.57 | 0.71 | 0.69 | 0.64 | 3.5 | 10.407 | 20 B, 60 O, 4 Mn, 10 Ag |
| 1425 | 0.72 | 0.51 | 0.66 | 0.63 | 0.59 | 8.6 | 10.387 | 25 B, 69 O, 6 Mn, 10 Ag |

The framework stood for 50 ps at 300, 575, 850, 1150 and 1425 K. That from 300 K ended 6.1 meV per atom below the starting structure, with 3 atoms more than 0.7 Å from any starting site of their element, and 575 and 850 K gave a lower state too. That from 1425 K ended 8.6 meV per atom above the starting structure, with 110 atoms more than 0.7 Å from any starting site of their element, and 1150 K gave a higher state too. O changed place at 1425 K without travelling far, whether by hops, by groups that turn or by a part that slid. Most Mn atoms were at some time over 1 Å from their first site at 1425 K, though no D was resolved. Wide swings, groups that turn or tilt, and a few hops can each do that. Most Ag atoms were at some time over 1 Å from their first site at 850, 1150 and 1425 K, though no D was resolved. Wide swings, groups that turn or tilt, and a few hops can each do that.

### Thermal motion

The atoms' paths were followed over the last 40 ps of each run.

The mean squared displacement of B, in Å²:

| Time (ps) | 300 K | 575 K | 850 K | 1150 K | 1425 K |
| --- | --- | --- | --- | --- | --- |
| 0.05 | 0.019 | 0.037 | 0.056 | 0.079 | 0.099 |
| 0.10 | 0.032 | 0.064 | 0.101 | 0.152 | 0.193 |
| 0.15 | 0.042 | 0.082 | 0.132 | 0.197 | 0.248 |
| 0.25 | 0.044 | 0.086 | 0.143 | 0.213 | 0.269 |
| 0.45 | 0.045 | 0.089 | 0.155 | 0.230 | 0.286 |
| 0.75 | 0.048 | 0.091 | 0.157 | 0.229 | 0.284 |
| 1.35 | 0.044 | 0.075 | 0.146 | 0.220 | 0.288 |
| 2.30 | 0.040 | 0.090 | 0.166 | 0.236 | 0.303 |
| 4.00 | 0.042 | 0.084 | 0.168 | 0.236 | 0.319 |
| 6.00 | 0.045 | 0.083 | 0.188 | 0.239 | 0.330 |
| 8.00 | 0.044 | 0.083 | 0.187 | 0.250 | 0.332 |
| 10.00 | 0.044 | 0.084 | 0.202 | 0.252 | 0.325 |
| 12.00 | 0.043 | 0.091 | 0.194 | 0.248 | 0.342 |
| 14.00 | 0.044 | 0.089 | 0.173 | 0.239 | 0.341 |
| 16.00 | 0.047 | 0.081 | 0.193 | 0.267 | 0.341 |

The mean squared displacement of O, in Å²:

| Time (ps) | 300 K | 575 K | 850 K | 1150 K | 1425 K |
| --- | --- | --- | --- | --- | --- |
| 0.05 | 0.034 | 0.066 | 0.099 | 0.145 | 0.182 |
| 0.10 | 0.053 | 0.104 | 0.163 | 0.253 | 0.318 |
| 0.15 | 0.065 | 0.127 | 0.203 | 0.309 | 0.386 |
| 0.25 | 0.064 | 0.125 | 0.210 | 0.315 | 0.398 |
| 0.45 | 0.063 | 0.123 | 0.217 | 0.323 | 0.409 |
| 0.75 | 0.067 | 0.129 | 0.222 | 0.323 | 0.411 |
| 1.35 | 0.063 | 0.108 | 0.212 | 0.312 | 0.427 |
| 2.30 | 0.058 | 0.125 | 0.243 | 0.335 | 0.457 |
| 4.00 | 0.061 | 0.121 | 0.253 | 0.340 | 0.489 |
| 6.00 | 0.064 | 0.119 | 0.285 | 0.347 | 0.541 |
| 8.00 | 0.065 | 0.120 | 0.288 | 0.364 | 0.563 |
| 10.00 | 0.063 | 0.119 | 0.305 | 0.375 | 0.585 |
| 12.00 | 0.062 | 0.130 | 0.302 | 0.373 | 0.639 |
| 14.00 | 0.065 | 0.126 | 0.274 | 0.368 | 0.667 |
| 16.00 | 0.068 | 0.117 | 0.316 | 0.394 | 0.684 |

The mean squared displacement of Mn, in Å²:

| Time (ps) | 300 K | 575 K | 850 K | 1150 K | 1425 K |
| --- | --- | --- | --- | --- | --- |
| 0.05 | 0.018 | 0.036 | 0.056 | 0.080 | 0.102 |
| 0.10 | 0.028 | 0.058 | 0.101 | 0.169 | 0.226 |
| 0.15 | 0.039 | 0.078 | 0.139 | 0.229 | 0.315 |
| 0.25 | 0.030 | 0.058 | 0.132 | 0.245 | 0.366 |
| 0.45 | 0.033 | 0.065 | 0.131 | 0.216 | 0.348 |
| 0.75 | 0.026 | 0.052 | 0.129 | 0.231 | 0.387 |
| 1.35 | 0.029 | 0.058 | 0.133 | 0.249 | 0.445 |
| 2.30 | 0.025 | 0.056 | 0.143 | 0.282 | 0.497 |
| 4.00 | 0.029 | 0.059 | 0.147 | 0.322 | 0.570 |
| 6.00 | 0.027 | 0.057 | 0.162 | 0.367 | 0.735 |
| 8.00 | 0.027 | 0.057 | 0.169 | 0.424 | 0.805 |
| 10.00 | 0.027 | 0.057 | 0.174 | 0.465 | 0.845 |
| 12.00 | 0.024 | 0.060 | 0.179 | 0.498 | 0.943 |
| 14.00 | 0.032 | 0.061 | 0.175 | 0.537 | 0.994 |
| 16.00 | 0.028 | 0.052 | 0.210 | 0.527 | 1.003 |

The mean squared displacement of Ag, in Å²:

| Time (ps) | 300 K | 575 K | 850 K | 1150 K | 1425 K |
| --- | --- | --- | --- | --- | --- |
| 0.05 | 0.018 | 0.033 | 0.048 | 0.062 | 0.080 |
| 0.10 | 0.061 | 0.110 | 0.162 | 0.208 | 0.269 |
| 0.15 | 0.105 | 0.192 | 0.283 | 0.365 | 0.479 |
| 0.25 | 0.146 | 0.280 | 0.425 | 0.561 | 0.767 |
| 0.45 | 0.158 | 0.350 | 0.602 | 0.802 | 1.079 |
| 0.75 | 0.076 | 0.190 | 0.464 | 0.711 | 0.970 |
| 1.35 | 0.111 | 0.252 | 0.491 | 0.630 | 0.886 |
| 2.30 | 0.102 | 0.240 | 0.511 | 0.663 | 0.914 |
| 4.00 | 0.105 | 0.241 | 0.500 | 0.641 | 0.930 |
| 6.00 | 0.118 | 0.231 | 0.570 | 0.627 | 0.941 |
| 8.00 | 0.127 | 0.220 | 0.560 | 0.719 | 0.941 |
| 10.00 | 0.116 | 0.222 | 0.641 | 0.670 | 0.942 |
| 12.00 | 0.106 | 0.238 | 0.640 | 0.535 | 0.989 |
| 14.00 | 0.114 | 0.236 | 0.619 | 0.624 | 1.004 |
| 16.00 | 0.106 | 0.231 | 0.648 | 0.756 | 0.881 |

U is the variance of an atom's position along one direction, for the atoms that kept to one site, with their mean position over each picosecond within 1 Å of it, and B = 8π²U is the thermal factor that diffraction would measure. Their errors are from the scatter among copies of one site, and from how far the run was off its temperature, and are doubled, since the copies don't move independently. The counts and the furthest move compare an atom's mean position in the last picosecond with that in the first, so they leave out vibration and fast turning. D is a sixth of the slope of the mean squared displacement, between a tenth and four tenths of the run. It is resolved if it's over three times its error, from resampling the atoms, and ten atoms went beyond 2 Å, or if it's over twice its error and five went beyond 6 Å. The element then diffuses if two went beyond 6 Å, and otherwise D is an upper limit. Short of that, it changes place if any atom went beyond 2 Å, and strays if over a quarter of its atoms didn't keep to one site. Otherwise it vibrates, off its site if half its atoms ended over 0.5 Å from any.

| T (K) | Element | Atoms | Kept one site | Median from a site (Å) | U (Å²) | B (Å²) | Over 2 Å | Over 6 Å | Furthest (Å) | D (cm²/s) | Verdict |
| --- | --- | --- | --- | --- | --- | --- | --- | --- | --- | --- | --- |
| 300 | B | 144 | 144 | 0.15 | 0.0073 ± 0.0001 | 0.58 ± 0.01 | 0 | 0 | 0.2 | not resolved | vibrates |
| 300 | O | 252 | 252 | 0.19 | 0.0105 ± 0.0002 | 0.83 ± 0.01 | 0 | 0 | 0.1 | not resolved | vibrates |
| 300 | Mn | 12 | 12 | 0.11 | 0.0046 ± 0.0002 | 0.36 ± 0.02 | 0 | 0 | 0.0 | not resolved | vibrates |
| 300 | Ag | 24 | 24 | 0.20 | 0.0189 ± 0.0008 | 1.49 ± 0.07 | 0 | 0 | 0.2 | not resolved | vibrates |
| 575 | B | 144 | 144 | 0.16 | 0.0139 ± 0.0001 | 1.09 ± 0.01 | 0 | 0 | 0.3 | not resolved | vibrates |
| 575 | O | 252 | 252 | 0.20 | 0.0198 ± 0.0001 | 1.56 ± 0.01 | 0 | 0 | 0.3 | not resolved | vibrates |
| 575 | Mn | 12 | 12 | 0.11 | 0.0093 ± 0.0003 | 0.73 ± 0.02 | 0 | 0 | 0.1 | not resolved | vibrates |
| 575 | Ag | 24 | 24 | 0.25 | 0.0397 ± 0.0020 | 3.13 ± 0.16 | 0 | 0 | 0.2 | not resolved | vibrates |
| 850 | B | 144 | 127 | 0.20 | 0.0285 ± 0.0011 | 2.25 ± 0.09 | 0 | 0 | 0.9 | not resolved | vibrates |
| 850 | O | 252 | 211 | 0.23 | 0.0418 ± 0.0008 | 3.30 ± 0.07 | 2 | 0 | 2.7 | not resolved | changes place |
| 850 | Mn | 12 | 12 | 0.12 | 0.0309 ± 0.0118 | 2.44 ± 0.94 | 0 | 0 | 0.5 | not resolved | vibrates |
| 850 | Ag | 24 | 6 | 0.20 | 0.0822 ± 0.0115 | 6.49 ± 0.91 | 0 | 0 | 0.9 | not resolved | strays |
| 1150 | B | 144 | 126 | 0.28 | 0.0395 ± 0.0017 | 3.12 ± 0.14 | 0 | 0 | 0.9 | not resolved | vibrates |
| 1150 | O | 252 | 207 | 0.38 | 0.0552 ± 0.0020 | 4.35 ± 0.15 | 3 | 0 | 3.4 | not resolved | changes place |
| 1150 | Mn | 12 | 7 | 0.24 | 0.0470 ± 0.0100 | 3.71 ± 0.79 | 0 | 0 | 1.4 | not resolved | strays |
| 1150 | Ag | 24 | 10 | 0.46 | 0.0990 ± 0.0089 | 7.81 ± 0.70 | 0 | 0 | 0.8 | not resolved | strays |
| 1425 | B | 144 | 119 | 0.30 | 0.0500 ± 0.0017 | 3.94 ± 0.13 | 0 | 0 | 0.7 | not resolved | vibrates |
| 1425 | O | 252 | 174 | 0.42 | 0.0671 ± 0.0014 | 5.30 ± 0.11 | 17 | 0 | 3.8 | at most 2.73e-7 ± 7.18e-8 | changes place |
| 1425 | Mn | 12 | 2 | 0.50 | none | none | 0 | 0 | 1.6 | not resolved | strays |
| 1425 | Ag | 24 | 7 | 0.57 | 0.1350 ± 0.0129 | 10.66 ± 1.02 | 0 | 0 | 1.0 | not resolved | strays |

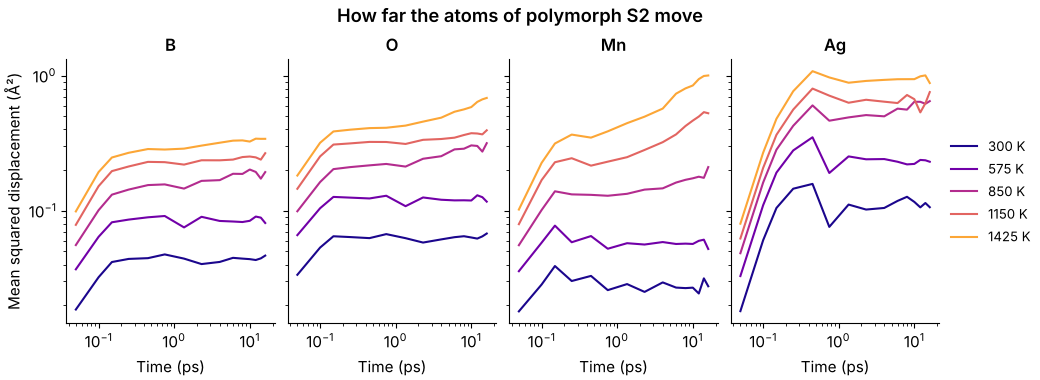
Each element's mean squared displacement against time in polymorph S2, with no defects put in. A level line is bounded motion, such as vibration or a group's turning, and one that keeps rising is hopping, diffusion or the sliding of layers or chains.

### Radial distributions

g(r) is the density of one element's atoms at a distance r from another's, over their mean density. It was gathered in the mean cell in steps of 0.05 Å, and is printed in steps of 0.1 Å from the first that isn't empty.

At 300 K:

| r (Å) | B–B | B–O | B–Mn | B–Ag | O–O | O–Mn | O–Ag | Mn–Mn | Mn–Ag | Ag–Ag |
| --- | --- | --- | --- | --- | --- | --- | --- | --- | --- | --- |
| 1.25 | 0 | 0.13 | 0 | 0 | 0 | 0 | 0 | 0 | 0 | 0 |
| 1.35 | 0 | 11.64 | 0 | 0 | 0 | 0 | 0 | 0 | 0 | 0 |
| 1.45 | 0 | 7.98 | 0 | 0 | 0 | 0 | 0 | 0 | 0 | 0 |
| 1.55 | 0 | 3.71 | 0 | 0 | 0 | 0 | 0 | 0 | 0 | 0 |
| 1.65 | 0 | 0.40 | 0 | 0 | 0 | 0 | 0 | 0 | 0 | 0 |
| 1.75 | 0 | 0.01 | 0 | 0 | 0 | 0.01 | 0 | 0 | 0 | 0 |
| 1.85 | 0 | 0 | 0 | 0 | 0 | 3.25 | 0 | 0 | 0 | 0 |
| 1.95 | 0 | 0 | 0 | 0 | 0 | 13.69 | 0 | 0 | 0 | 0 |
| 2.05 | 0 | 0 | 0 | 0 | 0 | 4.44 | 0 | 0 | 0 | 0 |
| 2.15 | 0 | 0 | 0 | 0 | 0.10 | 0.18 | 0 | 0 | 0 | 0 |
| 2.25 | 0 | 0 | 0 | 0 | 1.91 | 0 | 0.26 | 0 | 0 | 0 |
| 2.35 | 1.00 | 0 | 0 | 0 | 5.40 | 0 | 1.22 | 0 | 0 | 0 |
| 2.45 | 6.11 | 0 | 0.43 | 0 | 3.95 | 0 | 2.89 | 0 | 0 | 0 |
| 2.55 | 2.33 | 0 | 10.12 | 0 | 1.07 | 0 | 3.81 | 0 | 0 | 0 |
| 2.65 | 2.55 | 0.03 | 10.14 | 0 | 0.05 | 0 | 4.01 | 0 | 0 | 0 |
| 2.75 | 1.19 | 0.55 | 0.68 | 0.07 | 0.02 | 0 | 3.05 | 0 | 0 | 0 |
| 2.85 | 0.02 | 1.56 | 0.01 | 1.01 | 0.08 | 0 | 1.68 | 0 | 0 | 0 |
| 2.95 | 0 | 0.61 | 0 | 3.97 | 0.28 | 0 | 0.73 | 0 | 0 | 0 |
| 3.05 | 0 | 0.56 | 0 | 5.34 | 0.63 | 0 | 0.22 | 0 | 0 | 0 |
| 3.15 | 0.03 | 1.23 | 0 | 3.49 | 1.11 | 0 | 0.05 | 0 | 0 | 0 |
| 3.25 | 0.10 | 1.22 | 0 | 1.31 | 1.22 | 0.01 | 0.02 | 0 | 0 | 0 |
| 3.35 | 0.26 | 1.17 | 0 | 0.62 | 1.13 | 0.40 | 0.03 | 0 | 0 | 0 |
| 3.45 | 0.52 | 1.11 | 0 | 0.99 | 1.01 | 2.33 | 0.05 | 0 | 0 | 0 |
| 3.55 | 0.82 | 1.64 | 0 | 1.81 | 0.85 | 3.41 | 0.16 | 0 | 0 | 0 |
| 3.65 | 1.08 | 2.07 | 0 | 2.28 | 0.68 | 3.69 | 0.37 | 0 | 0 | 0 |
| 3.75 | 1.04 | 1.54 | 0 | 2.15 | 0.85 | 2.63 | 0.69 | 0 | 0 | 0 |
| 3.85 | 0.75 | 1.17 | 0.42 | 1.61 | 1.34 | 0.26 | 1.12 | 0 | 0 | 0 |
| 3.95 | 0.80 | 1.09 | 3.92 | 0.92 | 1.19 | 0 | 1.50 | 0 | 0 | 0.03 |
| 4.05 | 1.03 | 1.12 | 4.20 | 0.41 | 0.96 | 0 | 1.63 | 0 | 0 | 0.09 |
| 4.15 | 1.15 | 1.00 | 0.48 | 0.23 | 1.03 | 0.03 | 1.42 | 0 | 0 | 0.15 |
| 4.25 | 0.80 | 0.91 | 0.01 | 0.41 | 0.70 | 0.27 | 1.53 | 0 | 0 | 0.29 |
| 4.35 | 0.41 | 0.87 | 0 | 0.56 | 0.49 | 1.01 | 1.90 | 0 | 0 | 0.70 |
| 4.45 | 0.75 | 0.53 | 0 | 0.77 | 0.83 | 1.51 | 1.70 | 0.34 | 0 | 1.14 |
| 4.55 | 1.17 | 0.34 | 0.01 | 0.84 | 1.36 | 1.34 | 1.27 | 3.44 | 0 | 1.71 |
| 4.65 | 1.69 | 0.43 | 0.10 | 0.73 | 1.67 | 0.94 | 0.96 | 7.13 | 0 | 2.19 |
| 4.75 | 1.69 | 0.59 | 0.42 | 0.87 | 1.35 | 0.93 | 0.98 | 8.78 | 0 | 2.27 |
| 4.85 | 1.81 | 0.71 | 1.01 | 1.15 | 0.94 | 0.89 | 1.13 | 4.97 | 0 | 2.03 |
| 4.95 | 2.67 | 0.76 | 1.78 | 1.41 | 0.82 | 0.70 | 1.24 | 1.27 | 0 | 1.03 |
| 5.05 | 1.52 | 0.83 | 2.01 | 1.41 | 0.85 | 0.63 | 1.23 | 0.04 | 0 | 0.82 |
| 5.15 | 0.93 | 0.99 | 2.02 | 1.67 | 0.88 | 1.19 | 1.14 | 0 | 0 | 0.53 |
| 5.25 | 0.69 | 1.19 | 2.04 | 1.97 | 0.87 | 2.28 | 0.94 | 0 | 0 | 1.13 |
| 5.35 | 0.35 | 1.23 | 1.81 | 1.60 | 0.99 | 2.25 | 0.75 | 0 | 0.01 | 2.88 |
| 5.45 | 0.32 | 1.42 | 1.70 | 1.06 | 0.93 | 1.43 | 0.54 | 0 | 0.09 | 4.14 |
| 5.55 | 0.63 | 1.53 | 1.74 | 0.74 | 0.90 | 1.11 | 0.47 | 0 | 0.98 | 3.67 |
| 5.65 | 0.88 | 1.53 | 1.19 | 0.70 | 1.00 | 1.18 | 0.59 | 0 | 3.31 | 1.98 |
| 5.75 | 0.88 | 1.45 | 1.13 | 0.52 | 1.01 | 0.89 | 0.83 | 0 | 7.36 | 0.59 |
| 5.85 | 0.80 | 1.27 | 1.47 | 0.39 | 0.97 | 0.51 | 1.06 | 0 | 10.03 | 0.11 |
| 5.95 | 0.67 | 1.23 | 1.11 | 0.37 | 1.06 | 0.53 | 1.22 | 0 | 9.87 | 0.01 |

At 575 K:

| r (Å) | B–B | B–O | B–Mn | B–Ag | O–O | O–Mn | O–Ag | Mn–Mn | Mn–Ag | Ag–Ag |
| --- | --- | --- | --- | --- | --- | --- | --- | --- | --- | --- |
| 1.25 | 0 | 0.56 | 0 | 0 | 0 | 0 | 0 | 0 | 0 | 0 |
| 1.35 | 0 | 11.02 | 0 | 0 | 0 | 0 | 0 | 0 | 0 | 0 |
| 1.45 | 0 | 8.16 | 0 | 0 | 0 | 0 | 0 | 0 | 0 | 0 |
| 1.55 | 0 | 3.25 | 0 | 0 | 0 | 0 | 0 | 0 | 0 | 0 |
| 1.65 | 0 | 0.78 | 0 | 0 | 0 | 0 | 0 | 0 | 0 | 0 |
| 1.75 | 0 | 0.11 | 0 | 0 | 0 | 0.21 | 0 | 0 | 0 | 0 |
| 1.85 | 0 | 0.02 | 0 | 0 | 0 | 4.44 | 0 | 0 | 0 | 0 |
| 1.95 | 0 | 0 | 0 | 0 | 0 | 10.31 | 0 | 0 | 0 | 0 |
| 2.05 | 0 | 0 | 0 | 0 | 0 | 5.27 | 0.01 | 0 | 0 | 0 |
| 2.15 | 0 | 0 | 0 | 0 | 0.21 | 1.08 | 0.14 | 0 | 0 | 0 |
| 2.25 | 0.03 | 0 | 0 | 0 | 2.10 | 0.17 | 0.63 | 0 | 0 | 0 |
| 2.35 | 1.40 | 0 | 0.06 | 0 | 4.82 | 0.02 | 1.65 | 0 | 0 | 0 |
| 2.45 | 4.97 | 0 | 1.02 | 0 | 3.73 | 0 | 2.63 | 0 | 0 | 0 |
| 2.55 | 2.98 | 0.01 | 7.69 | 0 | 1.38 | 0 | 3.34 | 0 | 0 | 0 |
| 2.65 | 2.27 | 0.10 | 9.81 | 0.02 | 0.23 | 0 | 3.19 | 0 | 0 | 0 |
| 2.75 | 1.36 | 0.61 | 2.45 | 0.27 | 0.09 | 0 | 2.67 | 0 | 0 | 0 |
| 2.85 | 0.17 | 1.24 | 0.16 | 1.50 | 0.20 | 0 | 1.71 | 0 | 0 | 0 |
| 2.95 | 0.02 | 0.80 | 0.03 | 3.30 | 0.38 | 0 | 1.09 | 0 | 0 | 0 |
| 3.05 | 0.02 | 0.60 | 0.02 | 4.28 | 0.64 | 0 | 0.53 | 0 | 0 | 0 |
| 3.15 | 0.07 | 0.98 | 0 | 3.31 | 0.91 | 0 | 0.25 | 0 | 0 | 0 |
| 3.25 | 0.17 | 1.19 | 0 | 1.99 | 1.04 | 0.05 | 0.12 | 0 | 0 | 0 |
| 3.35 | 0.30 | 1.23 | 0 | 1.24 | 1.00 | 0.53 | 0.14 | 0 | 0 | 0 |
| 3.45 | 0.52 | 1.35 | 0 | 1.31 | 0.96 | 1.72 | 0.20 | 0 | 0 | 0.02 |
| 3.55 | 0.74 | 1.76 | 0 | 1.75 | 0.89 | 3.14 | 0.32 | 0 | 0 | 0.04 |
| 3.65 | 0.91 | 1.96 | 0 | 1.91 | 0.90 | 3.88 | 0.49 | 0 | 0 | 0.07 |
| 3.75 | 0.94 | 1.55 | 0.06 | 1.85 | 1.02 | 2.60 | 0.69 | 0 | 0 | 0.17 |
| 3.85 | 0.96 | 1.20 | 0.66 | 1.42 | 1.21 | 0.70 | 0.91 | 0 | 0 | 0.10 |
| 3.95 | 0.96 | 1.05 | 2.93 | 0.99 | 1.09 | 0.08 | 1.18 | 0 | 0 | 0.31 |
| 4.05 | 0.98 | 1.00 | 3.82 | 0.68 | 1.00 | 0.07 | 1.25 | 0 | 0 | 0.43 |
| 4.15 | 0.91 | 0.93 | 1.34 | 0.47 | 0.91 | 0.25 | 1.46 | 0 | 0 | 0.51 |
| 4.25 | 0.72 | 0.86 | 0.17 | 0.47 | 0.73 | 0.61 | 1.64 | 0.21 | 0 | 0.93 |
| 4.35 | 0.58 | 0.84 | 0.02 | 0.57 | 0.65 | 1.01 | 1.87 | 0.82 | 0 | 1.13 |
| 4.45 | 0.82 | 0.63 | 0.01 | 0.65 | 0.97 | 1.22 | 1.73 | 2.68 | 0 | 1.23 |
| 4.55 | 1.24 | 0.46 | 0.07 | 0.74 | 1.40 | 1.08 | 1.35 | 4.03 | 0 | 1.41 |
| 4.65 | 1.58 | 0.45 | 0.22 | 0.83 | 1.57 | 0.90 | 1.09 | 6.41 | 0 | 1.05 |
| 4.75 | 1.65 | 0.57 | 0.64 | 0.86 | 1.24 | 0.82 | 1.01 | 5.95 | 0 | 1.26 |
| 4.85 | 1.84 | 0.69 | 1.10 | 1.10 | 0.95 | 0.84 | 1.09 | 3.80 | 0 | 1.37 |
| 4.95 | 2.26 | 0.78 | 1.56 | 1.24 | 0.83 | 0.77 | 1.17 | 2.10 | 0 | 1.00 |
| 5.05 | 1.61 | 0.86 | 1.96 | 1.43 | 0.83 | 0.95 | 1.11 | 0.30 | 0 | 0.98 |
| 5.15 | 0.99 | 0.96 | 2.05 | 1.70 | 0.88 | 1.31 | 1.03 | 0.18 | 0 | 0.93 |
| 5.25 | 0.72 | 1.13 | 2.09 | 1.77 | 0.92 | 2.08 | 0.92 | 0 | 0.02 | 1.47 |
| 5.35 | 0.55 | 1.24 | 1.98 | 1.55 | 0.93 | 2.10 | 0.88 | 0 | 0.10 | 2.45 |
| 5.45 | 0.51 | 1.40 | 1.79 | 1.29 | 0.91 | 1.63 | 0.74 | 0 | 0.37 | 3.36 |
| 5.55 | 0.66 | 1.55 | 1.36 | 0.92 | 0.92 | 1.23 | 0.67 | 0 | 1.33 | 3.11 |
| 5.65 | 0.73 | 1.50 | 1.09 | 0.70 | 0.96 | 1.02 | 0.69 | 0 | 3.39 | 2.35 |
| 5.75 | 0.75 | 1.44 | 1.02 | 0.56 | 0.99 | 0.76 | 0.80 | 0 | 6.04 | 1.25 |
| 5.85 | 0.74 | 1.28 | 1.10 | 0.48 | 1.03 | 0.52 | 0.92 | 0 | 8.42 | 0.59 |
| 5.95 | 0.66 | 1.20 | 1.08 | 0.39 | 1.07 | 0.41 | 1.12 | 0 | 9.42 | 0.22 |

At 850 K:

| r (Å) | B–B | B–O | B–Mn | B–Ag | O–O | O–Mn | O–Ag | Mn–Mn | Mn–Ag | Ag–Ag |
| --- | --- | --- | --- | --- | --- | --- | --- | --- | --- | --- |
| 1.25 | 0 | 0.92 | 0 | 0 | 0 | 0 | 0 | 0 | 0 | 0 |
| 1.35 | 0 | 10.74 | 0 | 0 | 0 | 0 | 0 | 0 | 0 | 0 |
| 1.45 | 0 | 8.28 | 0 | 0 | 0 | 0 | 0 | 0 | 0 | 0 |
| 1.55 | 0 | 2.97 | 0 | 0 | 0 | 0.13 | 0 | 0 | 0 | 0 |
| 1.65 | 0 | 0.81 | 0 | 0 | 0 | 0.52 | 0 | 0 | 0 | 0 |
| 1.75 | 0 | 0.17 | 0 | 0 | 0 | 1.09 | 0 | 0 | 0 | 0 |
| 1.85 | 0 | 0.05 | 0 | 0 | 0 | 4.79 | 0 | 0 | 0 | 0 |
| 1.95 | 0 | 0.02 | 0 | 0 | 0 | 7.37 | 0.01 | 0 | 0 | 0 |
| 2.05 | 0 | 0.01 | 0 | 0 | 0.01 | 4.49 | 0.03 | 0 | 0 | 0 |
| 2.15 | 0 | 0.01 | 0 | 0 | 0.30 | 1.83 | 0.32 | 0 | 0 | 0 |
| 2.25 | 0.10 | 0.01 | 0 | 0 | 2.10 | 0.70 | 1.01 | 0 | 0 | 0 |
| 2.35 | 1.42 | 0.02 | 0.25 | 0 | 4.45 | 0.25 | 1.94 | 0 | 0 | 0 |
| 2.45 | 4.22 | 0.02 | 1.52 | 0 | 3.56 | 0.16 | 2.51 | 0 | 0 | 0 |
| 2.55 | 3.41 | 0.04 | 5.62 | 0.01 | 1.51 | 0.10 | 2.82 | 0 | 0 | 0 |
| 2.65 | 2.18 | 0.17 | 6.91 | 0.08 | 0.44 | 0.08 | 2.59 | 0 | 0 | 0 |
| 2.75 | 1.36 | 0.61 | 3.82 | 0.53 | 0.25 | 0.06 | 2.21 | 0 | 0 | 0 |
| 2.85 | 0.32 | 1.01 | 1.30 | 1.53 | 0.29 | 0.03 | 1.74 | 0 | 0 | 0.03 |
| 2.95 | 0.09 | 0.83 | 0.45 | 2.83 | 0.44 | 0.04 | 1.28 | 0 | 0 | 0.06 |
| 3.05 | 0.11 | 0.57 | 0.31 | 3.49 | 0.58 | 0.03 | 0.84 | 0 | 0 | 0.08 |
| 3.15 | 0.17 | 0.75 | 0.21 | 3.13 | 0.74 | 0.06 | 0.51 | 0 | 0 | 0.02 |
| 3.25 | 0.27 | 1.07 | 0.11 | 2.56 | 0.85 | 0.16 | 0.40 | 0 | 0 | 0.11 |
| 3.35 | 0.36 | 1.38 | 0.09 | 1.94 | 0.88 | 0.46 | 0.33 | 0.09 | 0 | 0.17 |
| 3.45 | 0.52 | 1.63 | 0.07 | 1.71 | 0.92 | 1.38 | 0.34 | 0.08 | 0 | 0.14 |
| 3.55 | 0.62 | 1.89 | 0.05 | 1.77 | 1.01 | 2.66 | 0.41 | 0.62 | 0 | 0.16 |
| 3.65 | 0.74 | 1.96 | 0.07 | 1.67 | 1.06 | 3.36 | 0.52 | 0.22 | 0 | 0.31 |
| 3.75 | 0.94 | 1.59 | 0.22 | 1.43 | 1.08 | 2.71 | 0.62 | 0.21 | 0 | 0.23 |
| 3.85 | 1.00 | 1.20 | 0.75 | 1.31 | 1.10 | 1.28 | 0.76 | 0.53 | 0 | 0.50 |
| 3.95 | 1.03 | 1.00 | 1.94 | 0.96 | 1.09 | 0.61 | 0.82 | 0.50 | 0 | 0.65 |
| 4.05 | 0.97 | 0.91 | 2.82 | 0.82 | 1.01 | 0.40 | 1.01 | 0.48 | 0 | 0.66 |
| 4.15 | 0.85 | 0.83 | 1.99 | 0.62 | 0.89 | 0.45 | 1.39 | 0.69 | 0 | 0.54 |
| 4.25 | 0.70 | 0.82 | 0.80 | 0.53 | 0.78 | 0.63 | 1.62 | 1.20 | 0 | 0.78 |
| 4.35 | 0.68 | 0.78 | 0.31 | 0.56 | 0.81 | 0.77 | 1.81 | 1.50 | 0 | 0.91 |
| 4.45 | 0.85 | 0.71 | 0.24 | 0.57 | 1.07 | 0.87 | 1.74 | 2.24 | 0 | 1.18 |
| 4.55 | 1.11 | 0.60 | 0.30 | 0.76 | 1.38 | 0.90 | 1.44 | 3.23 | 0 | 1.14 |
| 4.65 | 1.40 | 0.57 | 0.51 | 0.82 | 1.47 | 0.80 | 1.24 | 4.42 | 0 | 1.03 |
| 4.75 | 1.69 | 0.60 | 0.78 | 0.88 | 1.20 | 0.78 | 1.05 | 4.24 | 0 | 1.08 |
| 4.85 | 1.91 | 0.66 | 1.11 | 1.00 | 0.95 | 0.86 | 1.03 | 2.34 | 0 | 0.94 |
| 4.95 | 1.99 | 0.74 | 1.50 | 1.18 | 0.85 | 1.05 | 1.04 | 1.57 | 0 | 0.71 |
| 5.05 | 1.54 | 0.85 | 1.58 | 1.41 | 0.85 | 1.21 | 1.01 | 1.00 | 0.01 | 0.89 |
| 5.15 | 1.04 | 0.97 | 1.94 | 1.60 | 0.89 | 1.49 | 0.97 | 0.89 | 0.02 | 1.00 |
| 5.25 | 0.84 | 1.09 | 1.89 | 1.71 | 0.89 | 1.76 | 0.96 | 0.36 | 0.10 | 1.38 |
| 5.35 | 0.72 | 1.21 | 1.81 | 1.61 | 0.93 | 1.89 | 0.98 | 0.48 | 0.27 | 1.88 |
| 5.45 | 0.67 | 1.33 | 1.59 | 1.38 | 0.90 | 1.63 | 0.93 | 0.20 | 0.81 | 2.42 |
| 5.55 | 0.69 | 1.46 | 1.28 | 1.05 | 0.89 | 1.24 | 0.89 | 0.22 | 1.59 | 2.57 |
| 5.65 | 0.69 | 1.48 | 1.05 | 0.83 | 0.93 | 0.96 | 0.88 | 0.15 | 3.17 | 2.72 |
| 5.75 | 0.69 | 1.45 | 1.00 | 0.62 | 0.96 | 0.69 | 0.89 | 0.09 | 4.93 | 1.86 |
| 5.85 | 0.66 | 1.32 | 1.00 | 0.49 | 1.00 | 0.54 | 0.91 | 0 | 7.12 | 1.16 |
| 5.95 | 0.67 | 1.20 | 0.95 | 0.45 | 1.05 | 0.45 | 0.95 | 0 | 7.49 | 0.63 |

At 1150 K:

| r (Å) | B–B | B–O | B–Mn | B–Ag | O–O | O–Mn | O–Ag | Mn–Mn | Mn–Ag | Ag–Ag |
| --- | --- | --- | --- | --- | --- | --- | --- | --- | --- | --- |
| 1.25 | 0 | 1.53 | 0 | 0 | 0 | 0 | 0 | 0 | 0 | 0 |
| 1.35 | 0 | 10.84 | 0 | 0 | 0 | 0 | 0 | 0 | 0 | 0 |
| 1.45 | 0 | 8.14 | 0 | 0 | 0 | 0.08 | 0 | 0 | 0 | 0 |
| 1.55 | 0 | 2.44 | 0 | 0 | 0 | 1.40 | 0 | 0 | 0 | 0 |
| 1.65 | 0 | 0.63 | 0 | 0 | 0 | 2.44 | 0 | 0 | 0 | 0 |
| 1.75 | 0 | 0.17 | 0 | 0 | 0 | 2.63 | 0 | 0 | 0 | 0 |
| 1.85 | 0 | 0.06 | 0 | 0 | 0 | 3.88 | 0 | 0 | 0 | 0 |
| 1.95 | 0 | 0.03 | 0 | 0 | 0 | 3.80 | 0.02 | 0 | 0 | 0 |
| 2.05 | 0 | 0.02 | 0 | 0 | 0.01 | 2.48 | 0.13 | 0 | 0 | 0 |
| 2.15 | 0.02 | 0.02 | 0 | 0 | 0.29 | 1.31 | 0.52 | 0 | 0 | 0 |
| 2.25 | 0.29 | 0.03 | 0.05 | 0 | 1.78 | 0.92 | 1.28 | 0 | 0 | 0 |
| 2.35 | 1.75 | 0.04 | 0.27 | 0 | 4.06 | 0.55 | 1.97 | 0 | 0 | 0 |
| 2.45 | 3.52 | 0.06 | 1.29 | 0 | 3.46 | 0.41 | 2.37 | 0 | 0 | 0 |
| 2.55 | 3.21 | 0.12 | 2.48 | 0.05 | 1.51 | 0.27 | 2.50 | 0.15 | 0 | 0 |
| 2.65 | 2.12 | 0.34 | 2.91 | 0.18 | 0.67 | 0.21 | 2.28 | 0.72 | 0 | 0 |
| 2.75 | 1.26 | 0.67 | 2.76 | 0.64 | 0.50 | 0.17 | 1.99 | 1.07 | 0 | 0.10 |
| 2.85 | 0.45 | 0.86 | 2.15 | 1.54 | 0.52 | 0.26 | 1.61 | 2.96 | 0 | 0.09 |
| 2.95 | 0.21 | 0.71 | 1.52 | 2.53 | 0.59 | 0.29 | 1.28 | 4.26 | 0 | 0.09 |
| 3.05 | 0.23 | 0.64 | 1.12 | 3.20 | 0.66 | 0.44 | 1.00 | 3.89 | 0 | 0.03 |
| 3.15 | 0.37 | 0.72 | 0.77 | 3.09 | 0.71 | 0.57 | 0.74 | 3.34 | 0 | 0.23 |
| 3.25 | 0.46 | 0.94 | 0.55 | 2.85 | 0.77 | 0.63 | 0.59 | 1.81 | 0 | 0.31 |
| 3.35 | 0.57 | 1.26 | 0.47 | 2.34 | 0.82 | 0.78 | 0.49 | 1.45 | 0 | 0.25 |
| 3.45 | 0.62 | 1.69 | 0.51 | 2.07 | 0.87 | 1.23 | 0.50 | 0.85 | 0 | 0.25 |
| 3.55 | 0.69 | 2.06 | 0.51 | 1.85 | 0.95 | 1.67 | 0.54 | 0.48 | 0 | 0.32 |
| 3.65 | 0.72 | 2.00 | 0.58 | 1.71 | 0.99 | 1.99 | 0.57 | 0 | 0 | 0.59 |
| 3.75 | 0.76 | 1.63 | 0.63 | 1.41 | 1.03 | 1.96 | 0.65 | 0.14 | 0 | 0.66 |
| 3.85 | 0.82 | 1.23 | 0.93 | 1.12 | 1.06 | 1.60 | 0.84 | 0.20 | 0 | 0.37 |
| 3.95 | 0.84 | 1.00 | 1.40 | 0.94 | 1.07 | 1.33 | 0.85 | 0.06 | 0 | 0.53 |
| 4.05 | 0.88 | 0.90 | 1.97 | 0.73 | 1.08 | 1.04 | 1.00 | 0 | 0 | 0.71 |
| 4.15 | 0.88 | 0.83 | 1.94 | 0.62 | 1.05 | 1.09 | 1.22 | 0.06 | 0 | 0.82 |
| 4.25 | 0.83 | 0.79 | 1.59 | 0.58 | 0.91 | 0.98 | 1.47 | 0.22 | 0 | 0.78 |
| 4.35 | 0.83 | 0.71 | 1.33 | 0.60 | 0.90 | 0.94 | 1.62 | 0.26 | 0 | 0.97 |
| 4.45 | 0.89 | 0.69 | 1.07 | 0.67 | 1.02 | 1.00 | 1.62 | 0.56 | 0 | 0.89 |
| 4.55 | 1.00 | 0.66 | 0.91 | 0.70 | 1.20 | 0.90 | 1.51 | 0.82 | 0.01 | 0.81 |
| 4.65 | 1.27 | 0.64 | 0.93 | 0.92 | 1.31 | 0.88 | 1.28 | 0.70 | 0.07 | 0.76 |
| 4.75 | 1.61 | 0.64 | 0.86 | 0.94 | 1.19 | 0.88 | 1.15 | 0.94 | 0.04 | 0.64 |
| 4.85 | 1.83 | 0.69 | 0.88 | 1.05 | 1.03 | 0.87 | 1.04 | 0.94 | 0.09 | 0.70 |
| 4.95 | 1.81 | 0.76 | 0.99 | 1.17 | 0.91 | 0.97 | 1.01 | 0.82 | 0.16 | 0.89 |
| 5.05 | 1.44 | 0.83 | 1.12 | 1.27 | 0.90 | 1.00 | 0.95 | 1.26 | 0.29 | 0.73 |
| 5.15 | 1.10 | 0.96 | 1.21 | 1.44 | 0.90 | 1.07 | 0.92 | 0.53 | 0.37 | 0.97 |
| 5.25 | 0.89 | 1.08 | 1.16 | 1.46 | 0.89 | 1.14 | 0.93 | 0.44 | 0.73 | 1.32 |
| 5.35 | 0.77 | 1.20 | 1.10 | 1.39 | 0.86 | 1.30 | 0.94 | 0.35 | 0.93 | 1.61 |
| 5.45 | 0.74 | 1.24 | 1.10 | 1.28 | 0.88 | 1.27 | 0.92 | 0.51 | 1.42 | 1.90 |
| 5.55 | 0.72 | 1.29 | 1.11 | 1.10 | 0.89 | 1.04 | 0.95 | 0.23 | 1.94 | 2.44 |
| 5.65 | 0.70 | 1.32 | 1.06 | 0.89 | 0.92 | 0.97 | 0.93 | 0.16 | 3.13 | 2.27 |
| 5.75 | 0.72 | 1.36 | 0.97 | 0.80 | 0.96 | 0.86 | 0.94 | 0.52 | 3.93 | 2.02 |
| 5.85 | 0.74 | 1.34 | 0.97 | 0.65 | 1.00 | 0.70 | 0.90 | 0.76 | 4.54 | 1.76 |
| 5.95 | 0.76 | 1.26 | 0.97 | 0.56 | 1.03 | 0.72 | 0.92 | 0.96 | 5.25 | 1.15 |

At 1425 K:

| r (Å) | B–B | B–O | B–Mn | B–Ag | O–O | O–Mn | O–Ag | Mn–Mn | Mn–Ag | Ag–Ag |
| --- | --- | --- | --- | --- | --- | --- | --- | --- | --- | --- |
| 1.15 | 0 | 0.01 | 0 | 0 | 0 | 0 | 0 | 0 | 0 | 0 |
| 1.25 | 0 | 1.86 | 0 | 0 | 0 | 0 | 0 | 0 | 0 | 0 |
| 1.35 | 0 | 10.47 | 0 | 0 | 0 | 0 | 0 | 0 | 0 | 0 |
| 1.45 | 0 | 7.98 | 0 | 0 | 0 | 0.04 | 0 | 0 | 0 | 0 |
| 1.55 | 0 | 2.44 | 0 | 0 | 0 | 1.46 | 0 | 0 | 0 | 0 |
| 1.65 | 0 | 0.64 | 0 | 0 | 0 | 2.60 | 0 | 0 | 0 | 0 |
| 1.75 | 0 | 0.20 | 0 | 0 | 0 | 3.09 | 0 | 0 | 0 | 0 |
| 1.85 | 0 | 0.07 | 0 | 0 | 0 | 3.41 | 0 | 0 | 0 | 0 |
| 1.95 | 0 | 0.04 | 0 | 0 | 0 | 3.38 | 0.03 | 0 | 0 | 0 |
| 2.05 | 0 | 0.03 | 0 | 0 | 0.03 | 2.21 | 0.20 | 0 | 0 | 0 |
| 2.15 | 0.02 | 0.03 | 0 | 0 | 0.36 | 1.42 | 0.69 | 0 | 0 | 0 |
| 2.25 | 0.36 | 0.03 | 0.07 | 0 | 1.81 | 0.86 | 1.32 | 0 | 0 | 0 |
| 2.35 | 1.78 | 0.05 | 0.26 | 0 | 3.71 | 0.74 | 1.99 | 0 | 0 | 0 |
| 2.45 | 3.18 | 0.07 | 0.93 | 0.02 | 3.33 | 0.47 | 2.21 | 0.34 | 0 | 0 |
| 2.55 | 3.13 | 0.17 | 1.88 | 0.06 | 1.64 | 0.40 | 2.19 | 0.31 | 0 | 0.04 |
| 2.65 | 2.21 | 0.38 | 2.49 | 0.26 | 0.78 | 0.23 | 1.98 | 0.72 | 0 | 0.04 |
| 2.75 | 1.27 | 0.65 | 2.43 | 0.80 | 0.56 | 0.21 | 1.89 | 1.34 | 0 | 0.10 |
| 2.85 | 0.54 | 0.80 | 2.19 | 1.59 | 0.57 | 0.23 | 1.61 | 2.23 | 0 | 0.12 |
| 2.95 | 0.27 | 0.75 | 1.86 | 2.45 | 0.64 | 0.34 | 1.23 | 3.13 | 0 | 0.23 |
| 3.05 | 0.29 | 0.71 | 1.35 | 2.86 | 0.68 | 0.41 | 1.10 | 4.24 | 0 | 0.36 |
| 3.15 | 0.41 | 0.75 | 1.05 | 3.05 | 0.73 | 0.63 | 0.88 | 2.04 | 0 | 0.18 |
| 3.25 | 0.51 | 0.94 | 0.75 | 2.62 | 0.77 | 0.72 | 0.76 | 2.78 | 0 | 0.43 |
| 3.35 | 0.58 | 1.25 | 0.58 | 2.40 | 0.81 | 0.98 | 0.66 | 1.45 | 0 | 0.52 |
| 3.45 | 0.68 | 1.64 | 0.59 | 2.26 | 0.86 | 1.18 | 0.60 | 1.61 | 0 | 0.51 |
| 3.55 | 0.69 | 1.95 | 0.57 | 1.93 | 0.90 | 1.47 | 0.62 | 0.89 | 0 | 0.46 |
| 3.65 | 0.73 | 1.98 | 0.50 | 1.64 | 0.95 | 1.72 | 0.63 | 0.68 | 0 | 0.57 |
| 3.75 | 0.77 | 1.65 | 0.81 | 1.35 | 1.00 | 1.71 | 0.67 | 0.22 | 0 | 0.47 |
| 3.85 | 0.77 | 1.27 | 0.92 | 1.12 | 1.03 | 1.72 | 0.72 | 0.47 | 0 | 0.58 |
| 3.95 | 0.79 | 1.02 | 1.41 | 0.93 | 1.08 | 1.50 | 0.88 | 0.26 | 0 | 0.69 |
| 4.05 | 0.82 | 0.91 | 1.73 | 0.77 | 1.11 | 1.32 | 1.03 | 0.43 | 0 | 0.61 |
| 4.15 | 0.85 | 0.82 | 1.83 | 0.74 | 1.06 | 1.16 | 1.19 | 0.41 | 0 | 0.81 |
| 4.25 | 0.86 | 0.78 | 1.65 | 0.71 | 0.98 | 1.13 | 1.35 | 0.67 | 0.01 | 0.88 |
| 4.35 | 0.83 | 0.74 | 1.52 | 0.70 | 0.94 | 1.00 | 1.52 | 0.32 | 0 | 0.64 |
| 4.45 | 0.90 | 0.68 | 1.22 | 0.75 | 1.02 | 0.94 | 1.53 | 0.71 | 0 | 0.73 |
| 4.55 | 1.07 | 0.67 | 1.12 | 0.80 | 1.18 | 0.92 | 1.42 | 0.44 | 0 | 0.60 |
| 4.65 | 1.25 | 0.66 | 1.05 | 0.80 | 1.24 | 0.87 | 1.34 | 0.61 | 0.04 | 0.70 |
| 4.75 | 1.57 | 0.67 | 0.97 | 0.95 | 1.18 | 0.93 | 1.22 | 0.45 | 0.06 | 0.76 |
| 4.85 | 1.77 | 0.70 | 0.99 | 1.01 | 1.05 | 0.92 | 1.12 | 0.82 | 0.09 | 0.70 |
| 4.95 | 1.70 | 0.76 | 0.96 | 1.13 | 0.95 | 0.91 | 1.06 | 0.62 | 0.25 | 0.63 |
| 5.05 | 1.45 | 0.85 | 0.93 | 1.18 | 0.90 | 0.92 | 0.93 | 0.71 | 0.36 | 0.83 |
| 5.15 | 1.10 | 0.95 | 1.04 | 1.35 | 0.87 | 1.02 | 0.91 | 0.61 | 0.51 | 0.82 |
| 5.25 | 0.88 | 1.06 | 1.01 | 1.31 | 0.88 | 1.09 | 0.93 | 0.51 | 0.78 | 1.22 |
| 5.35 | 0.81 | 1.15 | 1.07 | 1.30 | 0.88 | 1.12 | 0.84 | 0.28 | 1.20 | 1.37 |
| 5.45 | 0.77 | 1.24 | 0.95 | 1.15 | 0.88 | 1.09 | 0.91 | 0.51 | 1.60 | 1.85 |
| 5.55 | 0.72 | 1.26 | 0.93 | 1.10 | 0.90 | 1.08 | 0.92 | 0.23 | 2.15 | 2.13 |
| 5.65 | 0.72 | 1.30 | 0.94 | 0.95 | 0.92 | 0.98 | 0.90 | 0.38 | 2.96 | 2.00 |
| 5.75 | 0.72 | 1.33 | 0.93 | 0.87 | 0.94 | 0.91 | 0.90 | 0.30 | 3.39 | 1.79 |
| 5.85 | 0.77 | 1.32 | 0.96 | 0.74 | 0.98 | 0.82 | 0.93 | 0.62 | 4.59 | 1.74 |
| 5.95 | 0.78 | 1.24 | 0.96 | 0.64 | 1.03 | 0.75 | 0.96 | 0.60 | 4.30 | 1.30 |

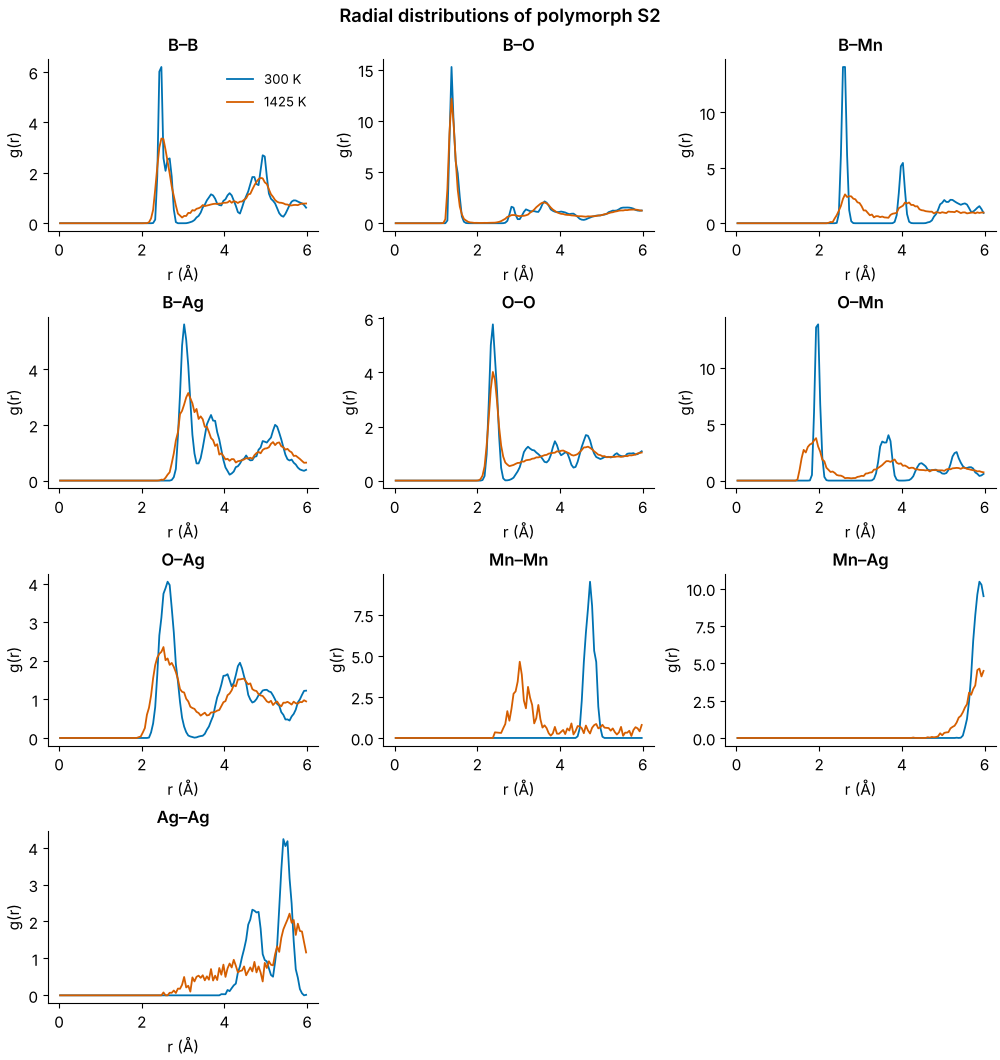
The radial distribution of each pair of elements in polymorph S2, at 300 and 1425 K.

The number of neighbours is the integral of 4πr²ρ g(r) out to the minimum after the first peak, on the finer steps. A peak under 0.8 doesn't count, and a pair is left out unless g(r), smoothed, then falls to under 1 and under 0.6 of the peak within the range gathered.

| T (K) | Pair | Peak (Å) | Height | Minimum (Å) | Of the second round the first | Of the first round the second |
| --- | --- | --- | --- | --- | --- | --- |
| 300 | B–B | 2.48 | 6.2 | 3.00 | 3.50 | 3.50 |
| 575 | B–B | 2.48 | 5.4 | 3.05 | 3.50 | 3.50 |
| 850 | B–B | 2.48 | 4.5 | 3.00 | 3.44 | 3.44 |
| 1150 | B–B | 2.48 | 3.7 | 3.00 | 3.31 | 3.31 |
| 1425 | B–B | 2.48 | 3.4 | 3.00 | 3.28 | 3.28 |
| 300 | B–O | 1.38 | 15.2 | 2.00 | 3.50 | 2.00 |
| 575 | B–O | 1.38 | 13.8 | 2.25 | 3.50 | 2.00 |
| 850 | B–O | 1.38 | 13.1 | 2.15 | 3.45 | 1.97 |
| 1150 | B–O | 1.38 | 12.4 | 2.10 | 3.32 | 1.90 |
| 1425 | B–O | 1.38 | 12.2 | 2.15 | 3.29 | 1.88 |
| 300 | B–Mn | 2.62 | 14.1 | 3.00 | 0.50 | 6.00 |
| 575 | B–Mn | 2.62 | 11.5 | 3.20 | 0.50 | 6.00 |
| 850 | B–Mn | 2.62 | 7.4 | 3.55 | 0.50 | 5.98 |
| 1150 | B–Mn | 2.73 | 3.1 | 3.35 | 0.41 | 4.92 |
| 1425 | B–Mn | 2.62 | 2.6 | 3.60 | 0.47 | 5.58 |
| 300 | B–Ag | 3.03 | 5.6 | 3.40 | 1.02 | 6.15 |
| 850 | B–Ag | 3.08 | 3.5 | 4.35 | 2.11 | 12.68 |
| 1150 | B–Ag | 3.08 | 3.4 | 4.25 | 2.04 | 12.22 |
| 1425 | B–Ag | 3.12 | 3.1 | 4.35 | 2.12 | 12.74 |
| 300 | O–O | 2.38 | 5.8 | 2.75 | 5.15 | 5.15 |
| 575 | O–O | 2.38 | 5.1 | 2.80 | 5.19 | 5.19 |
| 850 | O–O | 2.38 | 4.6 | 2.80 | 5.17 | 5.17 |
| 1150 | O–O | 2.38 | 4.4 | 2.80 | 5.01 | 5.01 |
| 1425 | O–O | 2.38 | 4.0 | 2.85 | 5.13 | 5.13 |
| 300 | O–Mn | 1.98 | 13.8 | 2.35 | 0.29 | 6.00 |
| 575 | O–Mn | 1.98 | 10.4 | 2.60 | 0.29 | 6.00 |
| 850 | O–Mn | 1.93 | 7.6 | 2.90 | 0.29 | 6.01 |
| 1150 | O–Mn | 1.88 | 4.1 | 2.75 | 0.25 | 5.32 |
| 1425 | O–Mn | 1.93 | 3.8 | 2.80 | 0.26 | 5.37 |
| 300 | O–Ag | 2.62 | 4.0 | 3.30 | 0.86 | 9.00 |
| 575 | O–Ag | 2.58 | 3.4 | 3.35 | 0.86 | 9.08 |
| 850 | O–Ag | 2.58 | 2.8 | 3.40 | 0.89 | 9.36 |
| 1150 | O–Ag | 2.53 | 2.7 | 3.45 | 0.91 | 9.56 |
| 1425 | O–Ag | 2.53 | 2.4 | 3.60 | 0.99 | 10.43 |
| 300 | Mn–Mn | 4.73 | 9.5 | 5.20 | 2.00 | 2.00 |
| 575 | Mn–Mn | 4.73 | 7.0 | 5.35 | 2.00 | 2.00 |
| 1150 | Mn–Mn | 2.98 | 5.2 | 4.10 | 0.67 | 0.67 |
| 1425 | Mn–Mn | 3.03 | 4.6 | 3.80 | 0.70 | 0.70 |
| 300 | Ag–Ag | 4.67 | 2.3 | 5.15 | 1.94 | 1.94 |

### Vibrational spectra

Each element's spectrum is the power of the Fourier transform of its velocities, in overlapping windows of 4 ps, with the frequencies corrected for the time step. For comparison the 1296 harmonic modes of the same box were found at 0 K by finite displacements, up to 45.7 THz, and none is imaginary beyond 0.3i THz. The difference between the two is from expansion and anharmonic motion.

The spectrum of B in 1/THz, smoothed by a Gaussian of σ = 0.60 THz, up to 52.5 THz and without the empty rows:

| THz | Harmonic | 300 K | 575 K | 850 K | 1150 K | 1425 K |
| --- | --- | --- | --- | --- | --- | --- |
| 0.50 | 0.002 | 0.002 | 0.001 | 0.002 | 0.003 | 0.002 |
| 1.50 | 0.005 | 0.006 | 0.006 | 0.007 | 0.008 | 0.008 |
| 2.50 | 0.012 | 0.012 | 0.013 | 0.014 | 0.015 | 0.016 |
| 3.50 | 0.015 | 0.014 | 0.014 | 0.016 | 0.019 | 0.020 |
| 4.50 | 0.014 | 0.011 | 0.012 | 0.014 | 0.016 | 0.017 |
| 5.50 | 0.013 | 0.011 | 0.011 | 0.013 | 0.014 | 0.015 |
| 6.50 | 0.011 | 0.011 | 0.011 | 0.011 | 0.011 | 0.012 |
| 7.50 | 0.010 | 0.012 | 0.013 | 0.012 | 0.011 | 0.011 |
| 8.50 | 0.013 | 0.015 | 0.016 | 0.015 | 0.012 | 0.011 |
| 9.50 | 0.015 | 0.016 | 0.016 | 0.015 | 0.012 | 0.012 |
| 10.50 | 0.011 | 0.011 | 0.012 | 0.012 | 0.011 | 0.011 |
| 11.50 | 0.009 | 0.008 | 0.008 | 0.009 | 0.009 | 0.009 |
| 12.50 | 0.009 | 0.007 | 0.007 | 0.008 | 0.008 | 0.009 |
| 13.50 | 0.009 | 0.009 | 0.011 | 0.011 | 0.010 | 0.011 |
| 14.50 | 0.011 | 0.016 | 0.017 | 0.016 | 0.014 | 0.015 |
| 15.50 | 0.018 | 0.016 | 0.017 | 0.018 | 0.020 | 0.021 |
| 16.50 | 0.022 | 0.020 | 0.021 | 0.025 | 0.029 | 0.031 |
| 17.50 | 0.028 | 0.035 | 0.033 | 0.037 | 0.038 | 0.039 |
| 18.50 | 0.055 | 0.055 | 0.053 | 0.051 | 0.053 | 0.053 |
| 19.50 | 0.070 | 0.078 | 0.072 | 0.065 | 0.062 | 0.062 |
| 20.50 | 0.041 | 0.047 | 0.047 | 0.047 | 0.048 | 0.048 |
| 21.50 | 0.025 | 0.025 | 0.024 | 0.026 | 0.029 | 0.030 |
| 22.50 | 0.018 | 0.019 | 0.018 | 0.018 | 0.018 | 0.019 |
| 23.50 | 0.015 | 0.016 | 0.017 | 0.016 | 0.014 | 0.015 |
| 24.50 | 0.013 | 0.018 | 0.019 | 0.018 | 0.015 | 0.016 |
| 25.50 | 0.020 | 0.024 | 0.023 | 0.020 | 0.017 | 0.018 |
| 26.50 | 0.025 | 0.021 | 0.018 | 0.019 | 0.020 | 0.020 |
| 27.50 | 0.016 | 0.010 | 0.015 | 0.020 | 0.020 | 0.020 |
| 28.50 | 0.008 | 0.022 | 0.026 | 0.023 | 0.021 | 0.020 |
| 29.50 | 0.026 | 0.031 | 0.026 | 0.023 | 0.022 | 0.020 |
| 30.50 | 0.029 | 0.022 | 0.021 | 0.023 | 0.021 | 0.020 |
| 31.50 | 0.026 | 0.020 | 0.023 | 0.025 | 0.020 | 0.019 |
| 32.50 | 0.028 | 0.026 | 0.026 | 0.024 | 0.019 | 0.018 |
| 33.50 | 0.024 | 0.024 | 0.024 | 0.024 | 0.018 | 0.017 |
| 34.50 | 0.027 | 0.029 | 0.028 | 0.023 | 0.017 | 0.018 |
| 35.50 | 0.026 | 0.028 | 0.025 | 0.021 | 0.018 | 0.022 |
| 36.50 | 0.017 | 0.022 | 0.021 | 0.017 | 0.023 | 0.028 |
| 37.50 | 0.005 | 0.013 | 0.012 | 0.016 | 0.032 | 0.034 |
| 38.50 | 0.014 | 0.007 | 0.011 | 0.022 | 0.038 | 0.037 |
| 39.50 | 0.033 | 0.015 | 0.026 | 0.034 | 0.039 | 0.037 |
| 40.50 | 0.036 | 0.040 | 0.043 | 0.040 | 0.037 | 0.034 |
| 41.50 | 0.041 | 0.044 | 0.042 | 0.041 | 0.034 | 0.029 |
| 42.50 | 0.039 | 0.045 | 0.042 | 0.037 | 0.028 | 0.023 |
| 43.50 | 0.045 | 0.037 | 0.031 | 0.024 | 0.020 | 0.016 |
| 44.50 | 0.033 | 0.022 | 0.013 | 0.012 | 0.012 | 0.010 |
| 45.50 | 0.014 | 0.005 | 0.004 | 0.005 | 0.006 | 0.006 |
| 46.50 | 0.002 | 0.002 | 0.002 | 0.003 | 0.003 | 0.003 |
| 47.50 | 0.000 | 0.001 | 0.001 | 0.002 | 0.002 | 0.002 |
| 48.50 | 0.000 | 0.000 | 0.001 | 0.001 | 0.001 | 0.002 |
| 49.50 | 0.000 | 0.000 | 0.001 | 0.001 | 0.001 | 0.001 |
| 50.50 | 0.000 | 0.000 | 0.000 | 0.001 | 0.001 | 0.001 |
| 51.50 | 0.000 | 0.000 | 0.000 | 0.001 | 0.001 | 0.001 |
| 52.50 | 0.000 | 0.000 | 0.000 | 0.000 | 0.001 | 0.001 |

The spectrum of O in 1/THz, smoothed by a Gaussian of σ = 0.60 THz, up to 52.5 THz and without the empty rows:

| THz | Harmonic | 300 K | 575 K | 850 K | 1150 K | 1425 K |
| --- | --- | --- | --- | --- | --- | --- |
| 0.50 | 0.003 | 0.003 | 0.003 | 0.004 | 0.005 | 0.005 |
| 1.50 | 0.010 | 0.012 | 0.011 | 0.015 | 0.018 | 0.018 |
| 2.50 | 0.026 | 0.028 | 0.029 | 0.032 | 0.036 | 0.036 |
| 3.50 | 0.039 | 0.037 | 0.036 | 0.041 | 0.048 | 0.050 |
| 4.50 | 0.043 | 0.038 | 0.038 | 0.041 | 0.049 | 0.051 |
| 5.50 | 0.044 | 0.037 | 0.038 | 0.042 | 0.047 | 0.049 |
| 6.50 | 0.039 | 0.039 | 0.038 | 0.036 | 0.040 | 0.043 |
| 7.50 | 0.033 | 0.036 | 0.037 | 0.036 | 0.038 | 0.040 |
| 8.50 | 0.041 | 0.051 | 0.051 | 0.049 | 0.043 | 0.044 |
| 9.50 | 0.054 | 0.059 | 0.060 | 0.058 | 0.050 | 0.048 |
| 10.50 | 0.041 | 0.037 | 0.040 | 0.044 | 0.045 | 0.043 |
| 11.50 | 0.034 | 0.028 | 0.029 | 0.030 | 0.031 | 0.032 |
| 12.50 | 0.029 | 0.025 | 0.024 | 0.023 | 0.024 | 0.025 |
| 13.50 | 0.021 | 0.023 | 0.025 | 0.023 | 0.021 | 0.023 |
| 14.50 | 0.022 | 0.030 | 0.031 | 0.028 | 0.022 | 0.024 |
| 15.50 | 0.030 | 0.030 | 0.028 | 0.026 | 0.027 | 0.027 |
| 16.50 | 0.029 | 0.022 | 0.023 | 0.026 | 0.030 | 0.031 |
| 17.50 | 0.025 | 0.030 | 0.030 | 0.033 | 0.031 | 0.030 |
| 18.50 | 0.031 | 0.035 | 0.035 | 0.033 | 0.028 | 0.027 |
| 19.50 | 0.034 | 0.040 | 0.039 | 0.035 | 0.027 | 0.027 |
| 20.50 | 0.037 | 0.044 | 0.042 | 0.039 | 0.029 | 0.027 |
| 21.50 | 0.045 | 0.038 | 0.034 | 0.033 | 0.028 | 0.027 |
| 22.50 | 0.031 | 0.023 | 0.025 | 0.025 | 0.027 | 0.026 |
| 23.50 | 0.018 | 0.020 | 0.023 | 0.022 | 0.023 | 0.023 |
| 24.50 | 0.016 | 0.023 | 0.023 | 0.020 | 0.019 | 0.019 |
| 25.50 | 0.021 | 0.027 | 0.023 | 0.019 | 0.018 | 0.019 |
| 26.50 | 0.022 | 0.019 | 0.016 | 0.016 | 0.019 | 0.018 |
| 27.50 | 0.017 | 0.006 | 0.009 | 0.012 | 0.016 | 0.015 |
| 28.50 | 0.006 | 0.010 | 0.012 | 0.011 | 0.012 | 0.012 |
| 29.50 | 0.012 | 0.014 | 0.012 | 0.011 | 0.011 | 0.011 |
| 30.50 | 0.012 | 0.010 | 0.010 | 0.011 | 0.011 | 0.011 |
| 31.50 | 0.010 | 0.009 | 0.010 | 0.010 | 0.011 | 0.011 |
| 32.50 | 0.011 | 0.010 | 0.010 | 0.010 | 0.011 | 0.010 |
| 33.50 | 0.009 | 0.009 | 0.010 | 0.011 | 0.009 | 0.008 |
| 34.50 | 0.011 | 0.012 | 0.012 | 0.009 | 0.006 | 0.006 |
| 35.50 | 0.010 | 0.010 | 0.008 | 0.006 | 0.006 | 0.006 |
| 36.50 | 0.005 | 0.006 | 0.005 | 0.005 | 0.006 | 0.007 |
| 37.50 | 0.001 | 0.003 | 0.003 | 0.004 | 0.007 | 0.008 |
| 38.50 | 0.004 | 0.002 | 0.003 | 0.005 | 0.009 | 0.009 |
| 39.50 | 0.007 | 0.003 | 0.006 | 0.008 | 0.010 | 0.010 |
| 40.50 | 0.008 | 0.009 | 0.010 | 0.011 | 0.011 | 0.010 |
| 41.50 | 0.011 | 0.012 | 0.012 | 0.013 | 0.011 | 0.010 |
| 42.50 | 0.012 | 0.014 | 0.014 | 0.013 | 0.010 | 0.008 |
| 43.50 | 0.015 | 0.014 | 0.012 | 0.009 | 0.007 | 0.006 |
| 44.50 | 0.012 | 0.009 | 0.005 | 0.004 | 0.004 | 0.004 |
| 45.50 | 0.005 | 0.002 | 0.002 | 0.002 | 0.002 | 0.002 |
| 46.50 | 0.000 | 0.001 | 0.001 | 0.001 | 0.001 | 0.001 |
| 47.50 | 0.000 | 0.000 | 0.000 | 0.001 | 0.001 | 0.001 |
| 48.50 | 0.000 | 0.000 | 0.000 | 0.000 | 0.001 | 0.001 |
| 49.50 | 0.000 | 0.000 | 0.000 | 0.000 | 0.001 | 0.001 |

The spectrum of Mn in 1/THz, smoothed by a Gaussian of σ = 0.60 THz, up to 52.5 THz and without the empty rows:

| THz | Harmonic | 300 K | 575 K | 850 K | 1150 K | 1425 K |
| --- | --- | --- | --- | --- | --- | --- |
| 0.50 | 0.006 | 0.004 | 0.004 | 0.008 | 0.011 | 0.019 |
| 1.50 | 0.025 | 0.022 | 0.020 | 0.038 | 0.054 | 0.069 |
| 2.50 | 0.072 | 0.062 | 0.066 | 0.095 | 0.113 | 0.119 |
| 3.50 | 0.101 | 0.100 | 0.104 | 0.101 | 0.109 | 0.104 |
| 4.50 | 0.058 | 0.061 | 0.064 | 0.070 | 0.092 | 0.087 |
| 5.50 | 0.048 | 0.051 | 0.054 | 0.063 | 0.077 | 0.076 |
| 6.50 | 0.047 | 0.039 | 0.042 | 0.051 | 0.062 | 0.069 |
| 7.50 | 0.037 | 0.032 | 0.042 | 0.058 | 0.065 | 0.067 |
| 8.50 | 0.085 | 0.089 | 0.107 | 0.110 | 0.077 | 0.070 |
| 9.50 | 0.149 | 0.164 | 0.155 | 0.120 | 0.064 | 0.055 |
| 10.50 | 0.069 | 0.087 | 0.086 | 0.065 | 0.036 | 0.033 |
| 11.50 | 0.053 | 0.096 | 0.074 | 0.046 | 0.025 | 0.025 |
| 12.50 | 0.048 | 0.066 | 0.038 | 0.028 | 0.022 | 0.022 |
| 13.50 | 0.043 | 0.018 | 0.019 | 0.019 | 0.022 | 0.021 |
| 14.50 | 0.030 | 0.022 | 0.020 | 0.018 | 0.020 | 0.018 |
| 15.50 | 0.022 | 0.009 | 0.011 | 0.014 | 0.016 | 0.016 |
| 16.50 | 0.021 | 0.004 | 0.008 | 0.012 | 0.013 | 0.014 |
| 17.50 | 0.008 | 0.004 | 0.008 | 0.010 | 0.010 | 0.011 |
| 18.50 | 0.004 | 0.005 | 0.009 | 0.009 | 0.009 | 0.009 |
| 19.50 | 0.005 | 0.009 | 0.010 | 0.008 | 0.008 | 0.008 |
| 20.50 | 0.008 | 0.009 | 0.009 | 0.007 | 0.009 | 0.007 |
| 21.50 | 0.013 | 0.005 | 0.006 | 0.006 | 0.008 | 0.007 |
| 22.50 | 0.009 | 0.003 | 0.005 | 0.006 | 0.008 | 0.007 |
| 23.50 | 0.006 | 0.008 | 0.007 | 0.007 | 0.007 | 0.007 |
| 24.50 | 0.005 | 0.009 | 0.006 | 0.006 | 0.008 | 0.008 |
| 25.50 | 0.006 | 0.004 | 0.004 | 0.005 | 0.009 | 0.010 |
| 26.50 | 0.005 | 0.003 | 0.004 | 0.004 | 0.014 | 0.013 |
| 27.50 | 0.002 | 0.002 | 0.003 | 0.003 | 0.014 | 0.011 |
| 28.50 | 0.001 | 0.003 | 0.004 | 0.003 | 0.007 | 0.006 |
| 29.50 | 0.002 | 0.003 | 0.003 | 0.002 | 0.003 | 0.003 |
| 30.50 | 0.002 | 0.002 | 0.002 | 0.002 | 0.002 | 0.002 |
| 31.50 | 0.002 | 0.002 | 0.002 | 0.002 | 0.001 | 0.001 |
| 32.50 | 0.002 | 0.002 | 0.002 | 0.001 | 0.001 | 0.001 |
| 33.50 | 0.001 | 0.001 | 0.001 | 0.001 | 0.001 | 0.001 |
| 34.50 | 0.001 | 0.000 | 0.000 | 0.000 | 0.000 | 0.001 |

The spectrum of Ag in 1/THz, smoothed by a Gaussian of σ = 0.60 THz, up to 52.5 THz and without the empty rows:

| THz | Harmonic | 300 K | 575 K | 850 K | 1150 K | 1425 K |
| --- | --- | --- | --- | --- | --- | --- |
| 0.50 | 0.108 | 0.085 | 0.107 | 0.119 | 0.128 | 0.134 |
| 1.50 | 0.268 | 0.247 | 0.252 | 0.235 | 0.235 | 0.251 |
| 2.50 | 0.274 | 0.329 | 0.310 | 0.301 | 0.300 | 0.295 |
| 3.50 | 0.222 | 0.257 | 0.236 | 0.231 | 0.205 | 0.190 |
| 4.50 | 0.079 | 0.051 | 0.053 | 0.060 | 0.063 | 0.060 |
| 5.50 | 0.021 | 0.010 | 0.013 | 0.017 | 0.022 | 0.022 |
| 6.50 | 0.005 | 0.005 | 0.007 | 0.008 | 0.011 | 0.011 |
| 7.50 | 0.003 | 0.004 | 0.005 | 0.005 | 0.007 | 0.007 |
| 8.50 | 0.003 | 0.003 | 0.004 | 0.004 | 0.005 | 0.005 |
| 9.50 | 0.003 | 0.002 | 0.003 | 0.003 | 0.003 | 0.003 |
| 10.50 | 0.002 | 0.001 | 0.001 | 0.002 | 0.003 | 0.003 |
| 11.50 | 0.001 | 0.000 | 0.001 | 0.001 | 0.002 | 0.002 |
| 12.50 | 0.000 | 0.000 | 0.000 | 0.001 | 0.001 | 0.001 |
| 13.50 | 0.000 | 0.000 | 0.000 | 0.000 | 0.001 | 0.001 |
| 14.50 | 0.000 | 0.000 | 0.000 | 0.000 | 0.000 | 0.001 |

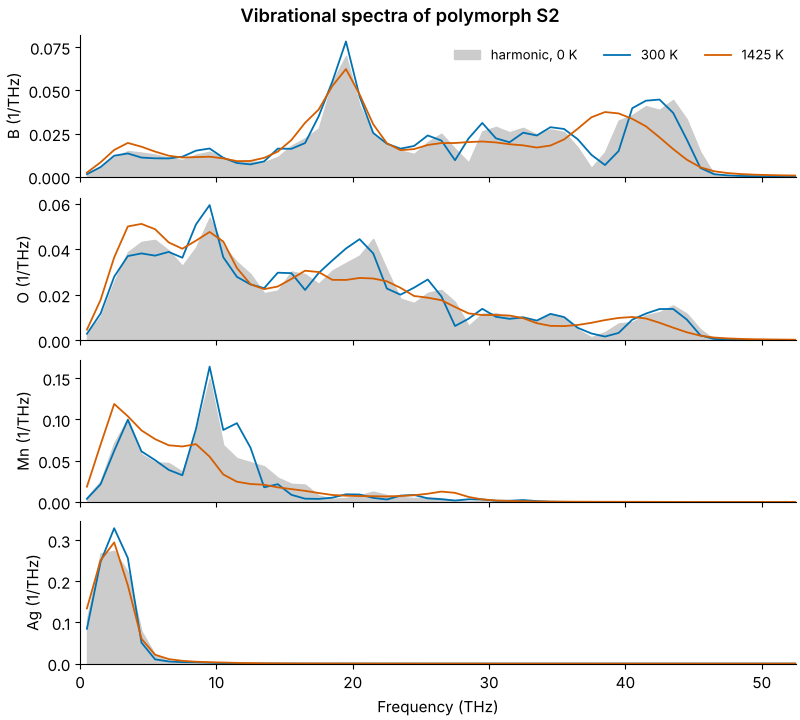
Each element's vibrational spectrum in polymorph S2, from its velocities at 300 and 1425 K, over the harmonic spectrum of the same box at 0 K (grey). Each curve has an area of 1.

Each element's mean frequency is the first moment of its spectrum before smoothing, from 0.2 THz to a quarter above the highest harmonic mode. Broad tails count in it, so it can rise while the peaks fall. The table has it in THz, with the error from the scatter between parts of the run, and its change from the harmonic one.

| Element | Harmonic | 300 K | 575 K | 850 K | 1150 K | 1425 K |
| --- | --- | --- | --- | --- | --- | --- |
| B | 26.76 | 26.19 ± 0.07 (−2.1%) | 26.00 ± 0.24 (−2.8%) | 25.81 ± 0.10 (−3.5%) | 25.70 ± 0.04 (−3.9%) | 25.30 ± 0.06 (−5.4%) |
| O | 17.29 | 17.15 ± 0.02 (−0.8%) | 17.02 ± 0.16 (−1.5%) | 16.72 ± 0.09 (−3.3%) | 16.46 ± 0.03 (−4.8%) | 16.13 ± 0.12 (−6.7%) |
| Mn | 9.41 | 9.30 ± 0.05 (−1.1%) | 9.18 ± 0.08 (−2.4%) | 8.59 ± 0.10 (−8.7%) | 8.66 ± 0.19 (−7.9%) | 8.37 ± 0.04 (−11.0%) |
| Ag | 2.55 | 2.57 ± 0.03 (+0.7%) | 2.54 ± 0.03 (−0.4%) | 2.57 ± 0.03 (+0.8%) | 2.60 ± 0.03 (+1.8%) | 2.56 ± 0.06 (+0.2%) |

In the heating the potential warned, for 1% of the configurations, that its answers are less reliable.

